# Simulated properties of Fe5Pd4O2F14, polymorph S10

The nominal charges in Fe5Pd4O2F14 are Fe +2, Pd +2, O -2 and F -1. A structure search gave the polymorphs and their orderings their names. “The learned potential” is the interatomic potential of that search. Our DFT code, like VASP, is a plane-wave DFT code. These logs supplement a report on the compound, whose other calculations supply the inputs that aren't derived here.

S10, an ordered state, as relaxed in r²SCAN+rVV10 with no U, in fractional coordinates:
P1; a 5.401, b 5.460, c 26.908, α 89.7, β 89.9, γ 60.4
Fe 0.200 0.944 0.389
Fe 0.874 0.596 0.096
Fe 0.200 0.945 0.889
Fe 0.874 0.597 0.597
Fe 0.841 0.616 0.317
Fe 0.502 0.270 0.743
Fe 0.841 0.618 0.818
Fe 0.188 0.922 0.168
Fe 0.503 0.268 0.242
Fe 0.188 0.924 0.668
Pd 0.314 0.770 0.996
Pd 0.813 0.269 0.493
Pd 0.813 0.270 0.993
Pd 0.314 0.769 0.496
Pd 0.813 0.770 0.990
Pd 0.305 0.269 0.493
Pd 0.814 0.770 0.490
Pd 0.305 0.270 0.993
O 0.666 0.594 0.040
O 0.992 0.945 0.447
O 0.667 0.593 0.540
O 0.991 0.946 0.946
F 0.370 0.524 0.184
F 0.353 0.030 0.720
F 0.371 0.526 0.684
F 0.094 0.692 0.858
F 0.619 0.511 0.274
F 0.012 0.852 0.109
F 0.973 0.323 0.647
F 0.591 0.687 0.876
F 0.120 0.514 0.267
F 0.350 0.030 0.220
F 0.092 0.692 0.358
F 0.973 0.321 0.146
F 0.517 0.853 0.628
F 0.325 0.198 0.920
F 0.590 0.686 0.375
F 0.856 0.021 0.709
F 0.855 0.018 0.209
F 0.627 0.015 0.801
F 0.118 0.515 0.766
F 0.326 0.196 0.420
F 0.616 0.515 0.775
F 0.627 0.013 0.300
F 0.027 0.218 0.339
F 0.253 0.341 0.066
F 0.027 0.219 0.839
F 0.011 0.854 0.609
F 0.252 0.342 0.566
F 0.517 0.851 0.128
Fe has 5 or 6 O/F at 1.88–2.00 Å; Pd has 2 O/F at 1.99–2.03 Å.
By those neighbours, the Fe polyhedra share corners with one another and form sheets; the Pd polyhedra share corners with one another and form isolated groups and sheets. All the bonds between cations and anions together form a three-dimensional network.

A calculation below may use another cell or other axes, or relax the structure again.

## Magnetism of Fe5Pd4O2F14, polymorph S10

These runs look for the magnetic ground state. They fix a Hubbard U, try several fillings of the open shells, and go on to compare spin orders where there are any to compare.

Starting structure, polymorph S10, as r²SCAN+rVV10 relaxed it
atoms  volume (Å³ an atom)
50     13.805

Our DFT code, linear response in r²SCAN+U, polymorph S10, in a first state, with U in = Fe 4.0 eV, Pd 4.0 eV, cell repeated 1×1×1
Crystal: 50 atoms, lattice volume = 690.269 Å³
Fe (atom 32 and its equivalents): n₀ = 5.6675, χ₀ = -0.2782 eV⁻¹, χ = -0.1159 eV⁻¹, U = 5.000 eV
Fe (atom 33 and its equivalents): n₀ = 5.6777, χ₀ = -0.3057 eV⁻¹, χ = -0.1195 eV⁻¹, U = 5.048 eV
Fe (atom 34 and its equivalents): n₀ = 5.6681, χ₀ = -0.2781 eV⁻¹, χ = -0.1157 eV⁻¹, U = 5.005 eV
Fe (atom 35 and its equivalents): n₀ = 5.6773, χ₀ = -0.3058 eV⁻¹, χ = -0.1197 eV⁻¹, U = 5.040 eV
Fe (atom 36 and its equivalents): n₀ = 5.5442, χ₀ = -0.3142 eV⁻¹, χ = -0.1117 eV⁻¹, U = 5.715 eV
Fe (atom 37 and its equivalents): n₀ = 5.5912, χ₀ = -0.6684 eV⁻¹, χ = -0.1170 eV⁻¹, U = 7.001 eV
Fe (atom 38 and its equivalents): n₀ = 5.5441, χ₀ = -0.3104 eV⁻¹, χ = -0.1112 eV⁻¹, U = 5.706 eV
Fe (atom 39 and its equivalents): n₀ = 5.5440, χ₀ = -0.3001 eV⁻¹, χ = -0.1119 eV⁻¹, U = 5.564 eV
Fe (atom 40 and its equivalents): n₀ = 5.5913, χ₀ = -0.7048 eV⁻¹, χ = -0.1172 eV⁻¹, U = 7.086 eV
Fe (atom 41 and its equivalents): n₀ = 5.5444, χ₀ = -0.3027 eV⁻¹, χ = -0.1123 eV⁻¹, U = 5.550 eV
Pd (atom 42 and its equivalents): n₀ = 9.2454, χ₀ = -0.2045 eV⁻¹, χ = -0.1102 eV⁻¹, U = 4.139 eV
Pd (atom 43 and its equivalents): n₀ = 9.2120, χ₀ = -0.2059 eV⁻¹, χ = -0.1099 eV⁻¹, U = 4.187 eV
Pd (atom 44 and its equivalents): n₀ = 9.2123, χ₀ = -0.2058 eV⁻¹, χ = -0.1099 eV⁻¹, U = 4.177 eV
Pd (atom 45 and its equivalents): n₀ = 9.2447, χ₀ = -0.2057 eV⁻¹, χ = -0.1102 eV⁻¹, U = 4.177 eV
Pd (atom 46 and its equivalents): n₀ = 9.2489, χ₀ = -0.2151 eV⁻¹, χ = -0.1118 eV⁻¹, U = 4.234 eV
Pd (atom 47 and its equivalents): n₀ = 9.0441, χ₀ = -0.1973 eV⁻¹, χ = -0.1135 eV⁻¹, U = 3.699 eV
Pd (atom 48 and its equivalents): n₀ = 9.2490, χ₀ = -0.2151 eV⁻¹, χ = -0.1118 eV⁻¹, U = 4.243 eV
Pd (atom 49 and its equivalents): n₀ = 9.0435, χ₀ = -0.1973 eV⁻¹, χ = -0.1135 eV⁻¹, U = 3.694 eV

Our DFT code, linear response in r²SCAN+U, polymorph S10, in the lowest state of the search below, with U in = Fe 5.67 eV, Pd 4.07 eV, cell repeated 1×1×1
Crystal: 50 atoms, lattice volume = 690.269 Å³
Fe (atom 32 and its equivalents): n₀ = 5.6099, χ₀ = -0.2382 eV⁻¹, χ = -0.1090 eV⁻¹, U = 4.925 eV
Fe (atom 33 and its equivalents): n₀ = 5.6118, χ₀ = -0.2434 eV⁻¹, χ = -0.1102 eV⁻¹, U = 4.938 eV
Fe (atom 34 and its equivalents): n₀ = 5.6105, χ₀ = -0.2391 eV⁻¹, χ = -0.1093 eV⁻¹, U = 4.919 eV
Fe (atom 35 and its equivalents): n₀ = 5.6116, χ₀ = -0.2424 eV⁻¹, χ = -0.1099 eV⁻¹, U = 4.940 eV
Fe (atom 36 and its equivalents): n₀ = 5.4822, χ₀ = -0.1879 eV⁻¹, χ = -0.0957 eV⁻¹, U = 5.031 eV
Fe (atom 37 and its equivalents): n₀ = 5.5684, χ₀ = -1.0258 eV⁻¹, χ = -0.1097 eV⁻¹, U = 8.120 eV
Fe (atom 38 and its equivalents): n₀ = 5.4824, χ₀ = -0.1867 eV⁻¹, χ = -0.0956 eV⁻¹, U = 5.007 eV
Fe (atom 39 and its equivalents): n₀ = 5.4831, χ₀ = -0.1901 eV⁻¹, χ = -0.0964 eV⁻¹, U = 5.019 eV
Fe (atom 40 and its equivalents): n₀ = 5.5688, χ₀ = -1.0262 eV⁻¹, χ = -0.1097 eV⁻¹, U = 8.119 eV
Fe (atom 41 and its equivalents): n₀ = 5.4833, χ₀ = -0.1914 eV⁻¹, χ = -0.0966 eV⁻¹, U = 5.041 eV
Pd (atom 42 and its equivalents): n₀ = 9.2490, χ₀ = -0.1922 eV⁻¹, χ = -0.1088 eV⁻¹, U = 3.916 eV
Pd (atom 43 and its equivalents): n₀ = 9.2180, χ₀ = -0.2108 eV⁻¹, χ = -0.1095 eV⁻¹, U = 4.385 eV
Pd (atom 44 and its equivalents): n₀ = 9.2183, χ₀ = -0.2143 eV⁻¹, χ = -0.1097 eV⁻¹, U = 4.458 eV
Pd (atom 45 and its equivalents): n₀ = 9.2484, χ₀ = -0.1922 eV⁻¹, χ = -0.1087 eV⁻¹, U = 3.916 eV
Pd (atom 46 and its equivalents): n₀ = 9.2550, χ₀ = -0.2200 eV⁻¹, χ = -0.1113 eV⁻¹, U = 4.441 eV
Pd (atom 47 and its equivalents): n₀ = 9.0470, χ₀ = -0.1901 eV⁻¹, χ = -0.1110 eV⁻¹, U = 3.696 eV
Pd (atom 48 and its equivalents): n₀ = 9.2551, χ₀ = -0.2170 eV⁻¹, χ = -0.1110 eV⁻¹, U = 4.383 eV
Pd (atom 49 and its equivalents): n₀ = 9.0465, χ₀ = -0.1902 eV⁻¹, χ = -0.1111 eV⁻¹, U = 3.703 eV



Occupation-matrix control in r²SCAN+U, polymorph S10, Fe with 6 electrons: 9 of 9 starts converged (the shell has 5 high-spin fillings), and the lowest 9 are listed
start                         above lowest (eV an ion)  gap (eV)  moments (μB)
↑ z2 xz yz x2-y2 xy, ↓ xy     0.0000                    0.00      O |m| 0.10 to 0.11 F |m| 0.06 to 0.13 Fe |m| 3.99 to 4.16 Pd |m| 0.09 to 0.30
↑ z2 xz yz x2-y2 xy, ↓ xz     0.0001                    0.00      O |m| 0.10 to 0.11 F |m| 0.06 to 0.13 Fe |m| 3.99 to 4.16 Pd |m| 0.09 to 0.30
↑ z2 xz yz x2-y2 xy, ↓ yz     0.0001                    0.00      O |m| 0.10 to 0.11 F |m| 0.06 to 0.13 Fe |m| 3.99 to 4.16 Pd |m| 0.09 to 0.30
↑ z2 xz yz x2-y2 xy, ↓ x2-y2  0.0001                    0.00      O |m| 0.10 to 0.11 F |m| 0.06 to 0.13 Fe |m| 4.00 to 4.16 Pd |m| 0.09 to 0.30
↑ z2 xz yz x2-y2 xy, ↓ z2     0.0001                    0.00      O |m| 0.10 to 0.11 F |m| 0.06 to 0.13 Fe |m| 3.99 to 4.16 Pd |m| 0.09 to 0.30
↑ xz yz x2-y2 xy, ↓ xz yz     0.7822                    0.00      O |m| 0.08 to 0.12 F |m| 0.03 to 0.11 Fe |m| 0.22 to 4.18 Pd |m| 0.02 to 0.08
↑ xz yz x2-y2 xy, ↓ xz xy     1.1268                    0.00      O |m| 0.02 to 0.11 F |m| 0.00 to 0.14 Fe |m| 0.04 to 4.19 Pd |m| 0.01 to 0.27
↑ xz yz xy, ↓ xz yz xy        2.0078                    0.00      Fe |m| 0.07 to 0.94 Pd |m| 0.03 to 0.16
↑ xz yz x2-y2, ↓ xz yz x2-y2  2.0391                    0.00      Fe |m| 0.01 to 1.43 Pd |m| 0.02 to 0.16

Occupation-matrix control in r²SCAN+U, polymorph S10, Pd with 9 electrons on four of the cell's eight Pd ions, over which the whole cell's energy is shared, while the others start as they last ended: 5 of 5 starts converged (the shell has 5 high-spin fillings), and the lowest 5 are listed
start                                  above lowest (eV an ion)  gap (eV)  moments (μB)
↑ z2 xz yz x2-y2 xy, ↓ z2 xz yz xy     0.0000                    0.00      O |m| 0.10 to 0.11 F |m| 0.06 to 0.13 Fe |m| 3.99 to 4.16 Pd |m| 0.09 to 0.30
↑ z2 xz yz x2-y2 xy, ↓ z2 xz yz x2-y2  0.0090                    0.00      O |m| 0.10 to 0.13 F |m| 0.06 to 0.13 Fe |m| 4.00 to 4.16 Pd |m| 0.09 to 0.34
↑ z2 xz yz x2-y2 xy, ↓ z2 yz x2-y2 xy  0.0176                    0.00      O |m| 0.12 to 0.13 F |m| 0.07 to 0.13 Fe |m| 4.01 to 4.16 Pd |m| 0.18 to 0.34
↑ z2 xz yz x2-y2 xy, ↓ z2 xz x2-y2 xy  0.0176                    0.00      O |m| 0.12 to 0.13 F |m| 0.07 to 0.13 Fe |m| 4.01 to 4.16 Pd |m| 0.18 to 0.34
↑ z2 xz yz x2-y2 xy, ↓ xz yz x2-y2 xy  0.0182                    0.00      O |m| 0.12 to 0.13 F |m| 0.07 to 0.13 Fe |m| 4.01 to 4.16 Pd |m| 0.18 to 0.34

Occupation-matrix control in r²SCAN+U, polymorph S10, Pd with 8 electrons on four of the cell's eight Pd ions, over which the whole cell's energy is shared, while the others start as they last ended: 12 of 12 starts converged, and the lowest 12 end within 1 meV an ion of each other
above lowest (eV an ion)  gap (eV)  moments (μB)
0.0000                    0.00      O |m| 0.10 to 0.11 F |m| 0.06 to 0.13 Fe |m| 3.99 to 4.16 Pd |m| 0.09 to 0.30

U-ramping in r²SCAN+U, polymorph S10
share of U  E (eV)         gap (eV)
0           -125697.21912  0.0
0.1         -125694.21976  0.0
0.2         -125691.28458  0.0
0.4         -125685.60646  0.0
0.6         -125680.19994  0.0
0.8         -125675.04006  0.0
1           -125670.17332  0.0

The routes to the ground state at that U, polymorph S10. Each is named for its start, which the run is free to leave. The fillings tried have the nominal charge's count of electrons, or one within an electron of it. Where none of them beat the state that the search began with, an element's lowest filling is that state's
route                          E (eV)         gap (eV)  moments (μB)
lowest of all                  -125670.17497  0.0       O +0.10,+0.11,+0.10,+0.11 F |m| 0.06 to 0.13 Fe |m| 4.00 to 4.16 Pd -0.30,-0.09,-0.09,-0.30,-0.13,+0.28,-0.13,+0.28
each element's lowest filling  -125670.15018  0.0       O +0.11,+0.11,+0.11,+0.11 F |m| 0.06 to 0.13 Fe |m| 3.99 to 4.16 Pd -0.22,-0.11,-0.10,-0.22,-0.22,+0.30,-0.22,+0.29
Our code's search              -125670.17133  0.0       O +0.11,+0.10,+0.11,+0.10 F |m| 0.06 to 0.13 Fe |m| 3.99 to 4.16 Pd -0.13,-0.09,-0.09,-0.13,-0.30,+0.28,-0.29,+0.28
U-ramping                      -125670.17332  0.0       O +0.11,+0.11,+0.10,+0.10 F |m| 0.06 to 0.13 Fe |m| 3.99 to 4.16 Pd -0.13,-0.09,-0.09,-0.30,-0.30,+0.28,-0.13,+0.28

Unlike fillings after relaxation of the cell and atoms in r²SCAN+U+D4, polymorph S10. The spin orders are calculated on filling 1
state      atoms  volume (Å³ an atom)  space group  E (eV)         gap (eV)  moments (μB)
filling 1  50     14.431               P1           -125674.42427  0.0       F |m| 0.11 to 0.13 Fe |m| 4.01 to 4.22 Pd -0.49,-0.20,-0.20,-0.49,-0.22,+0.67,-0.22,+0.67
filling 2  50     13.964               P1           -125667.1346   0.0       F |m| 0.03 to 0.12 Fe |m| 0.02 to 4.12 Pd -0.03,-0.04,-0.04,-0.03,-0.08,+0.07,-0.08,+0.08

The same in HSE06+D4, polymorph S10
state      E (eV)         gap (eV)  moments (μB)
filling 1  -125500.88477  0.0       O +0.11,+0.11,+0.13,+0.14 F |m| 0.07 to 0.16 Fe |m| 0.95 to 4.15 Pd -0.20,-0.08,+0.13,-0.35,-0.12,+0.46,-0.07,+0.52
filling 2  -125497.13488  0.0       O +0.12,+0.10,+0.12,+0.10 F |m| 0.04 to 0.14 Fe |m| 0.13 to 4.07 Pd +0.07,+0.05,+0.06,+0.07,+0.06,+0.02,+0.05,+0.02

The primitive cell to which the supercells and wavevectors below refer, and its spins, polymorph S10
a =   5.4409  -0.0411   0.0906  (Å; length 5.442)
b =   2.6768   4.7433  -0.0097  (Å; length 5.447)
c =   0.4882  -0.1942  27.8504  (Å; length 27.855)
element  fractional position   moment (μB)
Fe       0.1645 0.9658 0.3888  +4.01
Fe       0.8907 0.5814 0.0966  +4.01
Fe       0.1653 0.9655 0.8888  +4.01
Fe       0.8914 0.5809 0.5967  +4.01
Fe       0.8272 0.6219 0.3160  +4.19
Fe       0.5067 0.2715 0.7412  +4.21
Fe       0.8280 0.6214 0.8160  +4.19
Fe       0.1898 0.9271 0.1678  +4.19
Fe       0.5059 0.2719 0.2412  +4.21
Fe       0.1906 0.9265 0.6678  +4.20
Pd       0.3333 0.7660 0.9997  -0.49
Pd       0.3336 0.7658 0.4998  -0.49
Pd       0.3336 0.2630 0.4901  +0.67
Pd       0.3333 0.2632 0.9902  +0.67
smaller moments, which no order below turns over: Pd -0.20, Pd -0.20, Pd -0.22, Pd -0.22
The search's lowest state has them antiparallel. They are parallel in all that follows, which therefore isn't the ground state.

The order that is called the lowest from here on, polymorph S10
uuuududduddddd in 100/010/001

The lowest order after its own relaxation in r²SCAN+U+D4, polymorph S10
state         atoms  volume (Å³ an atom)  space group  E (eV)         gap (eV)  moments (μB)
lowest order  50     14.477               P1           -125675.24805  0.0       O +0.12,+0.09,+0.09,+0.11 Fe |m| 4.00 to 4.17 Pd -0.05,-0.21,+0.14,-0.58,-0.03,-0.76,-0.21,-0.70
runs in which some moments turned over or changed size, to under a third, and which so ended in another state than they started in: this one



Our DFT code, the lowest of the runs with spin–orbit coupling, polymorph S10. Fully relativistic potentials give this energy a zero of its own
Magnetization: |M| = 8.0017 μB,  M = (+8.0017, +0.0087, -0.0091) μB
E sigma→0 (E₀):  -125599.857995 eV
--- Hubbard shell moments (per corrected site; Tr N in electrons; μ in μ_B) ---
  shell 0 (Fe): Tr N=5.5791  μ_S=(+4.3438, -0.0000, -0.0001)  μ_L=(+0.0108, -0.0008, +0.0021)  μ=(+4.3546, -0.0008, +0.0020)
  shell 1 (Fe): Tr N=5.5817  μ_S=(+4.3437, +0.0000, +0.0001)  μ_L=(+0.0112, +0.0011, -0.0030)  μ=(+4.3550, +0.0012, -0.0030)
  shell 2 (Fe): Tr N=5.5753  μ_S=(+4.3483, +0.0000, +0.0000)  μ_L=(+0.0116, -0.0012, +0.0025)  μ=(+4.3599, -0.0012, +0.0025)
  shell 3 (Fe): Tr N=5.5878  μ_S=(+4.3369, +0.0000, -0.0002)  μ_L=(+0.0106, +0.0013, -0.0025)  μ=(+4.3475, +0.0013, -0.0026)
  shell 4 (Fe): Tr N=5.4852  μ_S=(-4.4320, +0.0000, +0.0000)  μ_L=(-0.0069, +0.0002, +0.0003)  μ=(-4.4388, +0.0002, +0.0004)
  (the other shells' lines are left out)

On the structure relaxed in HSE06+D4, polymorph S10 (50 atoms, P1, 13.523 Å³ an atom). The gaps are between the points of a coarse k-mesh, and so are upper limits
method and order          E (eV)         gap (eV)  net moment (μB)  moments (μB)
HSE06+D4, lowest order    -125497.69797  0.0       8.58             O +0.13,+0.13,+0.15,+0.15 F |m| 0.00 to 0.14 Fe |m| 0.82 to 4.09 Pd +0.03,-0.06,+0.02,-0.07,+0.12,+0.46,+0.14,+0.48
HSE06+D4, parallel spins  -125495.21352  0.0       31.56            O +0.16,+0.15,+0.16,+0.15 F |m| 0.00 to 0.16 Fe |m| 0.88 to 4.06 Pd +0.11,+0.02,+0.01,+0.12,+0.12,+0.59,+0.13,+0.59
runs in which some moments turned over or changed size, to under a third, and which so ended in another state than they started in: that relaxation; the first row; the second row
runs in which an ion fell to a lower spin than it had in that relaxation, so that their energies don't compare spin orders: the second row

The lowest order's own cell after that relaxation, and its moments over 0.3 μB, polymorph S10. Some moments turned over or were lost in that relaxation, so this is no longer the lowest order
a =   5.3293  -0.0227   0.0402  (Å; length 5.330)
b =   2.6378   4.6765  -0.0216  (Å; length 5.369)
c =   0.2317  -0.1223  27.0686  (Å; length 27.070)
element  fractional position   moment (μB)
Fe       0.1714 0.9657 0.3866  +3.94
Fe       0.8819 0.5826 0.1000  +3.93
Fe       0.1754 0.9650 0.8895  +3.94
Fe       0.8883 0.5824 0.5972  +3.93
Fe       0.8283 0.6195 0.3142  -0.87
Fe       0.5079 0.2708 0.7383  +0.85
Fe       0.8348 0.6202 0.8130  -4.09
Fe       0.1772 0.9318 0.1713  -0.88
Fe       0.5009 0.2739 0.2427  +0.88
Fe       0.1855 0.9300 0.6680  -0.85
Pd       0.3365 0.2605 0.4918  -0.50
Pd       0.3346 0.2621 0.9947  -0.51

Our DFT code, HSE06+D4, polymorph S10: the lowest order once more, with slower mixing, since none of the final hybrid runs ended in it. It is on the structure that r²SCAN+U+D4 relaxed, at 500 eV and on a 3×3×1 k-mesh
Crystal: 50 atoms, lattice volume = 723.847 Å³
Magnetization: 6.9022 μB (265.4511 up, 258.5489 down)
Absolute magnetization: 49.5893 μB (∫|ρ↑−ρ↓|, with the PAW one-centre terms)
E sigma→0 (E₀):  -125505.548188 eV
gap on that mesh (eV): 0.000
element  moment in r²SCAN+U (μB)  in HSE06 (μB)
Fe       +4.00                    +3.93
Fe       +4.02                    +3.95
Fe       +4.02                    +3.95
Fe       +4.00                    +3.92
Fe       -4.16                    -4.11
Fe       +4.17                    +4.12
Fe       -4.16                    -4.11
Fe       -4.16                    -4.11
Fe       +4.17                    +4.12
Fe       -4.16                    -4.11
Pd       -0.58                    -0.55
Pd       -0.76                    -0.77
Pd       -0.70                    -0.58
this energy is below that of the earlier row "HSE06+D4, lowest order", so that run had converged to an excited state, and isn't the hybrid's ground state
the r²SCAN+U+D4 relaxation, whose moments this run starts from, had already left that order, so this isn't a run of the lowest order itself

### Limits

An order is the lowest only among the collinear ones that were tried, and on the one state of the open shells that they started from. Any temperature is for classical spins with fitted couplings. For an open f shell that isn't half filled, those leave out the shell's large anisotropy, and the temperature is no prediction.

## Thermal expansion and heat capacity of polymorph S10

The phonons here are calculated in the learned interatomic potential that was used for the structure search.

A harmonic crystal doesn't expand. A real one does because its frequencies change with strain, so that straining it can lower the phonons' free energy at the cost of some elastic energy. Two routes are taken. The first expands to first order about the static structure, which gives every direction. The second finds the least of the free energy over several volumes, which also gives the bulk modulus against temperature, but it keeps the static shape of the cell at each volume. Neither includes the change of frequency that the phonons' own amplitudes bring.

### Polymorph S10

The structure (P1, 50 atoms) was taken from DFT and relaxed again in the learned potential, since phonons need a structure at rest in the forces that are used. Its volume went from 13.805 to 14.276 Å³ per atom, a change of 3.4%, and the furthest that an atom moved within the cell was 0.267 Å. The conventional cell is then a = 5.400, b = 5.477 and c = 27.743 Å, with α = 90.7°, β = 90.0° and γ = 60.5°.

The force constants come from moving each of the 25 atoms of the primitive cell by ±0.02 Å along three axes, in a supercell of 3100 atoms whose shortest repeat is 36.4 Å. On a mesh of 12×12×4 wave vectors, which avoids Γ, the frequencies reach 19.95 THz and average 8.48 THz. The lowest is 0.24 THz, so none is imaginary.

The mesh's modes are spread as follows, per atom of the crystal. Each mode is divided among the elements by their shares of its kinetic energy.

| Frequency (THz) | All | O | F | Fe | Pd |
| --- | --- | --- | --- | --- | --- |
| 0.00 to 0.66 | 0.0040 | 0.0001 | 0.0012 | 0.0010 | 0.0017 |
| 0.66 to 1.33 | 0.0325 | 0.0010 | 0.0132 | 0.0063 | 0.0120 |
| 1.33 to 1.99 | 0.0903 | 0.0033 | 0.0326 | 0.0196 | 0.0349 |
| 1.99 to 2.66 | 0.1418 | 0.0028 | 0.0714 | 0.0342 | 0.0333 |
| 2.66 to 3.32 | 0.1647 | 0.0018 | 0.0882 | 0.0277 | 0.0470 |
| 3.32 to 3.99 | 0.2147 | 0.0033 | 0.0945 | 0.0255 | 0.0914 |
| 3.99 to 4.65 | 0.1844 | 0.0022 | 0.1141 | 0.0244 | 0.0437 |
| 4.65 to 5.32 | 0.1737 | 0.0017 | 0.1024 | 0.0278 | 0.0418 |
| 5.32 to 5.98 | 0.1976 | 0.0014 | 0.1308 | 0.0353 | 0.0301 |
| 5.98 to 6.65 | 0.2088 | 0.0015 | 0.1299 | 0.0423 | 0.0350 |
| 6.65 to 7.31 | 0.1781 | 0.0015 | 0.1108 | 0.0259 | 0.0399 |
| 7.31 to 7.98 | 0.1335 | 0.0018 | 0.0829 | 0.0216 | 0.0272 |
| 7.98 to 8.64 | 0.1303 | 0.0016 | 0.0819 | 0.0377 | 0.0091 |
| 8.64 to 9.31 | 0.0293 | 0.0006 | 0.0162 | 0.0112 | 0.0014 |
| 9.31 to 9.97 | 0.0862 | 0.0010 | 0.0417 | 0.0417 | 0.0018 |
| 9.97 to 10.64 | 0.0608 | 0.0007 | 0.0267 | 0.0327 | 0.0007 |
| 10.64 to 11.30 | 0.0912 | 0.0006 | 0.0313 | 0.0585 | 0.0009 |
| 11.30 to 11.97 | 0.0622 | 0.0004 | 0.0138 | 0.0479 | 0.0002 |
| 11.97 to 12.63 | 0.0188 | 0.0003 | 0.0066 | 0.0118 | 0.0000 |
| 12.63 to 13.30 | 0.0532 | 0.0159 | 0.0342 | 0.0018 | 0.0012 |
| 13.30 to 13.96 | 0.1346 | 0.0535 | 0.0631 | 0.0100 | 0.0080 |
| 13.96 to 14.63 | 0.0897 | 0.0050 | 0.0722 | 0.0100 | 0.0025 |
| 14.63 to 15.29 | 0.1096 | 0.0256 | 0.0697 | 0.0078 | 0.0065 |
| 15.29 to 15.96 | 0.1789 | 0.0407 | 0.1135 | 0.0176 | 0.0071 |
| 15.96 to 16.62 | 0.0310 | 0.0019 | 0.0252 | 0.0035 | 0.0004 |
| 17.29 to 17.95 | 0.0035 | 0.0001 | 0.0028 | 0.0005 | 0.0000 |
| 17.95 to 18.62 | 0.0557 | 0.0012 | 0.0481 | 0.0063 | 0.0001 |
| 18.62 to 19.28 | 0.0603 | 0.0061 | 0.0486 | 0.0054 | 0.0002 |
| 19.28 to 19.95 | 0.0806 | 0.0624 | 0.0123 | 0.0039 | 0.0020 |

#### Heat capacity and entropy

With x = hν/kT, a mode adds k·x²eˣ/(eˣ − 1)² to the heat capacity, k[x/(eˣ − 1) − ln(1 − e⁻ˣ)] to the entropy, and hν/2 + kT ln(1 − e⁻ˣ) to the free energy. These are averaged over the mesh, and given per atom. The mean square frequency is 97.56 THz², which corresponds to a Debye temperature of (h/k)·√(5⟨ν²⟩/3) = 612 K.

| T (K) | Free energy (meV) | Energy (meV) | Entropy (k) | Cv (k) | Cv (J/(g K)) |
| --- | --- | --- | --- | --- | --- |
| 0 | 52.60 | 52.60 | 0.0000 | 0.0000 | 0.0000 |
| 30 | 52.55 | 52.75 | 0.0796 | 0.1990 | 0.0412 |
| 40 | 52.45 | 52.99 | 0.1575 | 0.3537 | 0.0733 |
| 50 | 52.27 | 53.37 | 0.2543 | 0.5206 | 0.1079 |
| 75 | 51.42 | 54.93 | 0.5430 | 0.9222 | 0.1911 |
| 100 | 49.91 | 57.29 | 0.8563 | 1.2616 | 0.2615 |
| 125 | 47.73 | 60.32 | 1.1689 | 1.5411 | 0.3194 |
| 150 | 44.89 | 63.90 | 1.4709 | 1.7714 | 0.3672 |
| 200 | 37.32 | 72.32 | 2.0310 | 2.1164 | 0.4387 |
| 250 | 27.47 | 81.97 | 2.5299 | 2.3486 | 0.4868 |
| 300 | 15.60 | 92.46 | 2.9729 | 2.5065 | 0.5195 |
| 350 | 1.92 | 103.51 | 3.3680 | 2.6162 | 0.5422 |
| 400 | −13.37 | 114.96 | 3.7228 | 2.6945 | 0.5585 |
| 450 | −30.11 | 126.70 | 4.0436 | 2.7519 | 0.5704 |
| 500 | −48.17 | 138.65 | 4.3359 | 2.7949 | 0.5793 |
| 600 | −87.81 | 163.01 | 4.8511 | 2.8537 | 0.5915 |
| 700 | −131.57 | 187.77 | 5.2940 | 2.8907 | 0.5991 |
| 800 | −178.90 | 212.79 | 5.6817 | 2.9154 | 0.6043 |
| 900 | −229.37 | 237.99 | 6.0261 | 2.9326 | 0.6078 |
| 1000 | −282.66 | 263.32 | 6.3358 | 2.9451 | 0.6104 |

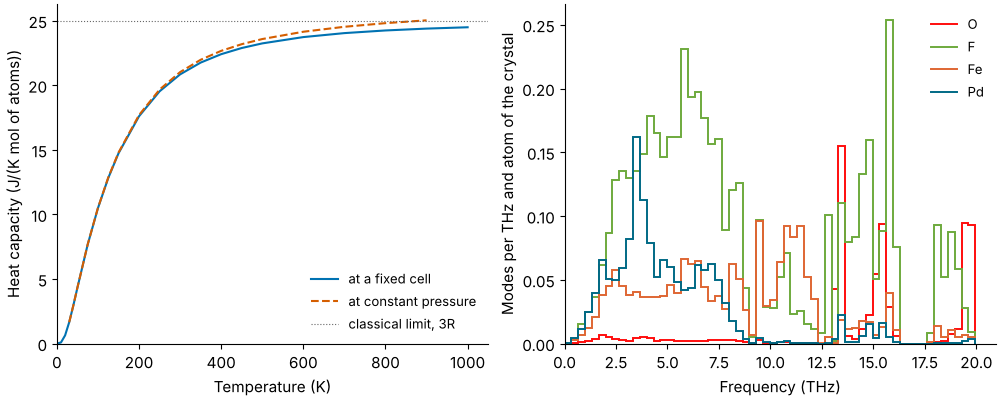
The lattice's heat capacity in S10 (left), and the density of the phonons from which it comes, divided among the elements by their shares of each mode's kinetic energy (right). The curve at constant pressure ends before the strain from warming passes 1.7% in the mean or 3% in one direction.

#### Stiffness

The cell was strained by ±0.6% in each of the six Voigt directions, with shears as engineering strains, and its atoms were relaxed each time. x, y and z are the Cartesian axes in which the conventional cell's unit vectors are a = (1.000, 0.001, −0.001), b = (0.492, 0.870, −0.008), c = (0.001, −0.004, 1.000). Stresses are in GPa, and positive in tension.

| Strain | xx | yy | zz | yz | xz | xy | Energy (meV/atom) | Largest shift (Å) |
| --- | --- | --- | --- | --- | --- | --- | --- | --- |
| +xx | 0.671 | 0.201 | 0.122 | 0.078 | 0.000 | 0.000 | 0.182 | 0.021 |
| −xx | −0.688 | −0.206 | −0.116 | −0.075 | 0.000 | 0.000 | 0.185 | 0.022 |
| +yy | 0.198 | 0.433 | 0.035 | 0.016 | 0.000 | 0.000 | 0.118 | 0.034 |
| −yy | −0.211 | −0.455 | −0.039 | −0.012 | 0.000 | 0.000 | 0.122 | 0.032 |
| +zz | 0.122 | 0.035 | 0.311 | 0.103 | 0.000 | 0.000 | 0.084 | 0.026 |
| −zz | −0.118 | −0.038 | −0.306 | −0.101 | 0.000 | 0.000 | 0.083 | 0.025 |
| +yz | 0.076 | 0.013 | 0.103 | 0.193 | 0.000 | 0.000 | 0.053 | 0.018 |
| −yz | −0.077 | −0.015 | −0.101 | −0.189 | 0.000 | 0.000 | 0.052 | 0.019 |
| +xz | 0.007 | 0.001 | 0.001 | 0.009 | 0.085 | 0.071 | 0.023 | 0.044 |
| −xz | 0.008 | 0.001 | 0.001 | 0.009 | −0.085 | −0.070 | 0.023 | 0.044 |
| +xy | 0.004 | −0.001 | 0.002 | 0.001 | 0.070 | 0.161 | 0.043 | 0.028 |
| −xy | 0.003 | −0.001 | 0.002 | 0.001 | −0.070 | −0.161 | 0.043 | 0.028 |

Each column of the stiffness is the difference between two such stresses over 0.012. So C₁₁ = (0.671 − (−0.688))/0.012 = 113.3 GPa. Making the matrix symmetric and giving it the relaxed structure's symmetry changes no entry by more than 0.1 GPa.

| C (GPa) | xx | yy | zz | yz | xz | xy |
| --- | --- | --- | --- | --- | --- | --- |
| xx | 113.3 | 34.0 | 19.9 | 12.8 | −0.1 | 0.0 |
| yy | 34.0 | 74.1 | 6.1 | 2.3 | 0.0 | 0.0 |
| zz | 19.9 | 6.1 | 51.4 | 17.0 | 0.0 | 0.0 |
| yz | 12.8 | 2.3 | 17.0 | 31.8 | 0.0 | 0.0 |
| xz | −0.1 | 0.0 | 0.0 | 0.0 | 14.2 | 11.7 |
| xy | 0.0 | 0.0 | 0.0 | 0.0 | 11.7 | 26.8 |

Its least eigenvalue is 7.2 GPa, so it resists every strain. Its inverse is the compliance S, and one over the sum of S's upper left nine entries is the static bulk modulus under even pressure, 28.3 GPa.

#### Grüneisen parameters

The force constants were calculated again in each of the twelve strained cells. A mode with eigenvector e and angular frequency ω then has γᵢ = −⟨e|∂D/∂εᵢ|e⟩/(2ω²) = −∂ln ω/∂εᵢ, where D is the dynamical matrix, and its volume parameter is the mean of γ along x, y and z. The optical modes at Γ are these. Each tensor is given the relaxed structure's symmetry, since a supercell can have less. Modes within 0.005 THz share their mean. No separate long-range electric term is added to the phonons, so the splitting of longitudinal from transverse optical modes is missing at Γ and rough near it.

| Mode | THz | Mostly | γ xx | γ yy | γ zz | γ volume |
| --- | --- | --- | --- | --- | --- | --- |
| 4 | 0.83 | F 82% | −22.42 | 0.46 | −6.91 | −9.63 |
| 5 | 1.34 | Pd 44% | −1.00 | 0.55 | −0.53 | −0.33 |
| 6 | 1.55 | F 41% | −1.80 | −0.43 | 0.27 | −0.65 |
| 7 | 1.87 | F 72% | −0.87 | 3.06 | 4.88 | 2.36 |
| 8 | 2.30 | F 68% | −0.32 | 0.95 | 0.36 | 0.33 |
| 9 | 2.49 | F 84% | −1.18 | 0.50 | 0.09 | −0.20 |
| 10 | 2.52 | F 56% | 0.11 | 0.21 | 0.66 | 0.33 |
| 11 | 2.95 | F 78% | 0.13 | 2.37 | 3.50 | 2.00 |
| 12 | 2.96 | F 71% | 0.33 | 2.39 | 3.59 | 2.10 |
| 13 | 3.15 | F 68% | 1.56 | 3.53 | 2.26 | 2.45 |
| 14 | 3.46 | Pd 75% | 1.15 | 1.10 | 0.39 | 0.88 |
| 15 | 3.60 | Pd 80% | 0.22 | 0.45 | 0.48 | 0.39 |
| 16 | 3.75 | Pd 54% | −0.11 | 0.71 | −0.22 | 0.12 |
| 17 | 3.83 | Pd 80% | 1.26 | 3.03 | 0.36 | 1.55 |
| 18 | 3.88 | F 66% | 0.70 | 1.91 | 1.11 | 1.24 |
| 19 | 4.06 | F 69% | 0.17 | 0.92 | 1.92 | 1.00 |
| 20 | 4.16 | F 61% | 1.78 | 1.28 | 0.79 | 1.29 |
| 21 | 4.52 | F 49% | 0.83 | 0.99 | 1.61 | 1.14 |
| 22 | 4.64 | F 95% | −2.29 | 0.06 | 0.77 | −0.49 |
| 23 | 4.97 | Pd 45% | 2.44 | 2.46 | 2.11 | 2.33 |
| 24 | 5.14 | F 91% | −0.45 | 1.00 | 1.60 | 0.72 |
| 25 | 5.26 | F 54% | 1.75 | 1.56 | 1.36 | 1.56 |
| 26 | 5.35 | F 54% | 1.21 | 0.40 | 0.60 | 0.74 |
| 27 | 5.53 | F 81% | 0.10 | 0.87 | 0.65 | 0.54 |
| 28 | 5.69 | F 73% | 0.25 | 0.33 | 0.11 | 0.23 |
| 29 | 5.99 | F 63% | 0.13 | −0.10 | 0.37 | 0.14 |
| 30 | 6.04 | F 66% | −0.11 | 0.30 | 0.71 | 0.30 |
| 31 | 6.16 | F 60% | 0.06 | −0.39 | 0.53 | 0.07 |
| 32 | 6.29 | F 52% | −0.05 | −0.07 | −0.08 | −0.06 |
| 33 | 6.44 | F 58% | 0.86 | −0.05 | 0.06 | 0.29 |
| 34 | 6.68 | F 55% | 0.03 | 0.15 | 0.18 | 0.12 |
| 35 | 6.97 | F 84% | 0.82 | −0.04 | 0.19 | 0.32 |
| 36 | 7.11 | F 49% | 0.48 | 0.19 | 0.25 | 0.31 |
| 37 | 7.21 | F 93% | 0.44 | 0.92 | 1.03 | 0.80 |
| 38 | 7.31 | F 74% | 0.92 | 0.76 | 0.55 | 0.74 |
| 39 | 7.44 | Pd 85% | 2.42 | 2.32 | 0.13 | 1.62 |
| 40 | 7.74 | Pd 81% | 2.38 | 1.61 | 0.11 | 1.37 |
| 41 | 7.91 | Fe 60% | 0.56 | 0.56 | 0.77 | 0.63 |
| 42 | 8.04 | F 93% | 0.81 | 1.27 | 1.48 | 1.19 |
| 43 | 8.24 | F 90% | 1.18 | 0.26 | 0.88 | 0.77 |
| 44 | 8.25 | Pd 68% | 1.43 | 1.50 | 0.20 | 1.04 |
| 45 | 8.48 | F 68% | 1.63 | 0.87 | 1.27 | 1.26 |
| 46 | 8.70 | F 93% | 1.31 | 1.51 | 1.42 | 1.42 |
| 47 | 9.00 | F 51% | 0.83 | 1.15 | 0.92 | 0.96 |
| 48 | 9.35 | Fe 70% | 0.07 | 1.47 | 0.22 | 0.59 |
| 49 | 9.40 | Fe 56% | 0.51 | 0.71 | 0.41 | 0.54 |
| 50 | 9.61 | F 61% | 1.01 | 0.46 | 0.89 | 0.79 |
| 51 | 10.36 | F 56% | 1.60 | 0.52 | 1.20 | 1.10 |
| 52 | 10.50 | Fe 52% | 1.59 | 0.63 | 0.94 | 1.05 |
| 53 | 10.64 | Fe 76% | 0.40 | 1.25 | 0.00 | 0.55 |
| 54 | 10.88 | Fe 81% | 1.11 | 0.66 | 1.34 | 1.04 |
| 55 | 11.07 | Fe 81% | 1.29 | 0.39 | 0.91 | 0.86 |
| 56 | 12.77 | F 85% | 0.25 | −0.51 | 1.19 | 0.31 |
| 57 | 13.01 | O 86% | −0.15 | −0.81 | 0.57 | −0.13 |
| 58 | 13.29 | O 72% | −0.19 | −0.16 | 0.36 | 0.01 |
| 59 | 13.41 | F 87% | 0.40 | 0.42 | −0.22 | 0.20 |
| 60 | 13.48 | F 72% | 0.84 | 0.34 | 0.36 | 0.51 |
| 61 | 14.26 | F 80% | 0.81 | 0.35 | 0.38 | 0.51 |
| 62 | 14.52 | F 85% | 0.00 | 0.32 | −0.36 | −0.01 |
| 63 | 14.59 | F 80% | 1.00 | 0.36 | 0.80 | 0.72 |
| 64 | 14.97 | F 74% | 0.67 | 0.06 | 0.65 | 0.46 |
| 65 | 15.14 | F 55% | 0.55 | 0.31 | 0.56 | 0.47 |
| 66 | 15.55 | O 48% | 0.09 | 0.08 | 0.50 | 0.22 |
| 67 | 15.65 | O 69% | 0.00 | −0.22 | 0.58 | 0.12 |
| 68 | 15.82 | F 81% | 0.54 | −0.12 | 0.15 | 0.19 |
| 69 | 15.90 | F 81% | 0.30 | −0.06 | 0.08 | 0.11 |
| 70 | 16.06 | F 86% | 1.39 | 0.03 | 0.26 | 0.56 |
| 71 | 17.86 | F 79% | 0.53 | 0.18 | −0.24 | 0.16 |
| 72 | 18.95 | F 89% | 0.56 | 0.14 | −0.23 | 0.15 |
| 73 | 19.24 | O 61% | 0.44 | 0.03 | 0.40 | 0.29 |
| 74 | 19.36 | F 76% | 0.48 | 0.04 | 0.11 | 0.21 |
| 75 | 19.95 | O 87% | 0.36 | 0.01 | 0.48 | 0.28 |

Over the whole mesh, with the branches numbered by frequency at each wave vector:

| Branch | Range (THz) | Mean γ | Its standard deviation | Heat capacity at 300 K (k) | Mostly |
| --- | --- | --- | --- | --- | --- |
| 1 | 0.24 to 1.95 | −2.03 | 2.55 | 0.996 | Pd 43% |
| 2 | 0.32 to 2.08 | 0.06 | 0.67 | 0.994 | Pd 47% |
| 3 | 0.41 to 2.40 | −0.11 | 1.07 | 0.993 | F 40% |
| 4 | 0.92 to 2.60 | 0.04 | 1.14 | 0.991 | F 42% |
| 5 | 1.11 to 2.72 | 0.09 | 0.79 | 0.989 | F 48% |
| 6 | 1.22 to 2.83 | 0.10 | 0.59 | 0.987 | F 51% |
| 7 | 1.95 to 2.96 | 0.28 | 0.59 | 0.986 | F 57% |
| 8 | 2.18 to 3.10 | 0.51 | 0.53 | 0.984 | F 55% |
| 9 | 2.36 to 3.21 | 0.39 | 0.38 | 0.982 | F 57% |
| 10 | 2.50 to 3.45 | 0.65 | 0.50 | 0.980 | F 54% |
| 11 | 2.84 to 3.49 | 0.81 | 0.48 | 0.978 | F 51% |
| 12 | 2.99 to 3.57 | 0.68 | 0.37 | 0.976 | F 46% |
| 13 | 3.21 to 3.70 | 0.64 | 0.39 | 0.974 | Pd 48% |
| 14 | 3.44 to 3.81 | 0.55 | 0.34 | 0.972 | Pd 46% |
| 15 | 3.54 to 3.96 | 0.62 | 0.41 | 0.971 | F 46% |
| 16 | 3.64 to 4.11 | 0.78 | 0.36 | 0.968 | F 55% |
| 17 | 3.76 to 4.25 | 0.80 | 0.33 | 0.966 | F 57% |
| 18 | 3.83 to 4.36 | 0.80 | 0.35 | 0.964 | F 58% |
| 19 | 4.08 to 4.50 | 0.69 | 0.30 | 0.961 | F 63% |
| 20 | 4.17 to 4.64 | 0.78 | 0.30 | 0.959 | F 60% |
| 21 | 4.44 to 4.82 | 0.70 | 0.31 | 0.956 | F 64% |
| 22 | 4.60 to 4.96 | 0.68 | 0.35 | 0.953 | F 61% |
| 23 | 4.77 to 5.09 | 0.79 | 0.40 | 0.950 | F 56% |
| 24 | 4.93 to 5.23 | 0.79 | 0.32 | 0.947 | F 61% |
| 25 | 5.06 to 5.40 | 0.72 | 0.26 | 0.944 | F 59% |
| 26 | 5.21 to 5.49 | 0.67 | 0.23 | 0.941 | F 61% |
| 27 | 5.32 to 5.66 | 0.64 | 0.23 | 0.937 | F 67% |
| 28 | 5.46 to 5.84 | 0.54 | 0.29 | 0.934 | F 67% |
| 29 | 5.69 to 5.98 | 0.49 | 0.26 | 0.931 | F 68% |
| 30 | 5.79 to 6.11 | 0.55 | 0.26 | 0.929 | F 66% |
| 31 | 5.88 to 6.26 | 0.53 | 0.27 | 0.925 | F 65% |
| 32 | 5.97 to 6.37 | 0.62 | 0.27 | 0.922 | F 65% |
| 33 | 6.10 to 6.54 | 0.58 | 0.27 | 0.919 | F 62% |
| 34 | 6.27 to 6.80 | 0.63 | 0.28 | 0.916 | F 60% |
| 35 | 6.36 to 7.03 | 0.70 | 0.25 | 0.912 | F 61% |
| 36 | 6.46 to 7.13 | 0.78 | 0.20 | 0.909 | F 62% |
| 37 | 6.56 to 7.30 | 0.93 | 0.24 | 0.906 | F 56% |
| 38 | 6.66 to 7.37 | 0.85 | 0.26 | 0.903 | F 59% |
| 39 | 6.77 to 7.52 | 0.87 | 0.22 | 0.899 | F 60% |
| 40 | 6.91 to 7.72 | 0.80 | 0.23 | 0.895 | F 67% |
| 41 | 7.09 to 7.86 | 0.84 | 0.16 | 0.891 | F 65% |
| 42 | 7.26 to 8.04 | 0.82 | 0.16 | 0.886 | F 70% |
| 43 | 7.43 to 8.24 | 0.91 | 0.18 | 0.881 | F 58% |
| 44 | 7.79 to 8.37 | 1.07 | 0.27 | 0.872 | F 63% |
| 45 | 8.10 to 8.52 | 1.03 | 0.14 | 0.866 | F 55% |
| 46 | 8.32 to 8.72 | 1.16 | 0.11 | 0.860 | F 73% |
| 47 | 8.46 to 9.03 | 0.98 | 0.12 | 0.853 | F 58% |
| 48 | 9.18 to 9.58 | 0.87 | 0.08 | 0.831 | Fe 50% |
| 49 | 9.41 to 9.77 | 0.91 | 0.10 | 0.824 | F 51% |
| 50 | 9.61 to 10.61 | 0.76 | 0.07 | 0.807 | Fe 55% |
| 51 | 10.27 to 10.79 | 0.98 | 0.05 | 0.792 | Fe 52% |
| 52 | 10.50 to 11.04 | 1.04 | 0.06 | 0.784 | Fe 52% |
| 53 | 10.66 to 11.71 | 0.77 | 0.15 | 0.770 | Fe 77% |
| 54 | 10.90 to 11.79 | 0.76 | 0.12 | 0.763 | Fe 78% |
| 55 | 11.03 to 12.23 | 0.91 | 0.07 | 0.749 | Fe 75% |
| 56 | 12.62 to 12.78 | 0.32 | 0.02 | 0.717 | F 91% |
| 57 | 13.01 to 13.52 | −0.12 | 0.05 | 0.695 | O 83% |
| 58 | 13.30 to 13.61 | 0.11 | 0.14 | 0.689 | F 50% |
| 59 | 13.38 to 13.79 | 0.13 | 0.25 | 0.685 | O 46% |
| 60 | 13.48 to 14.08 | 0.40 | 0.13 | 0.674 | F 83% |
| 61 | 14.04 to 14.51 | 0.49 | 0.22 | 0.659 | F 81% |
| 62 | 14.31 to 14.68 | 0.42 | 0.12 | 0.650 | F 78% |
| 63 | 14.52 to 14.85 | 0.48 | 0.15 | 0.643 | F 75% |
| 64 | 14.71 to 15.13 | 0.50 | 0.07 | 0.636 | F 75% |
| 65 | 15.15 to 15.48 | 0.19 | 0.12 | 0.622 | O 56% |
| 66 | 15.25 to 15.62 | 0.21 | 0.04 | 0.615 | O 53% |
| 67 | 15.48 to 15.71 | 0.23 | 0.05 | 0.609 | F 63% |
| 68 | 15.64 to 15.97 | 0.27 | 0.10 | 0.603 | F 80% |
| 69 | 15.81 to 15.98 | 0.26 | 0.07 | 0.599 | F 80% |
| 70 | 15.88 to 16.06 | 0.38 | 0.08 | 0.596 | F 82% |
| 71 | 17.87 to 18.29 | 0.09 | 0.06 | 0.520 | F 85% |
| 72 | 18.40 to 18.98 | 0.12 | 0.05 | 0.499 | F 86% |
| 73 | 18.75 to 19.30 | 0.24 | 0.04 | 0.487 | F 78% |
| 74 | 19.31 to 19.51 | 0.30 | 0.03 | 0.474 | O 71% |
| 75 | 19.54 to 19.95 | 0.31 | 0.01 | 0.462 | O 84% |

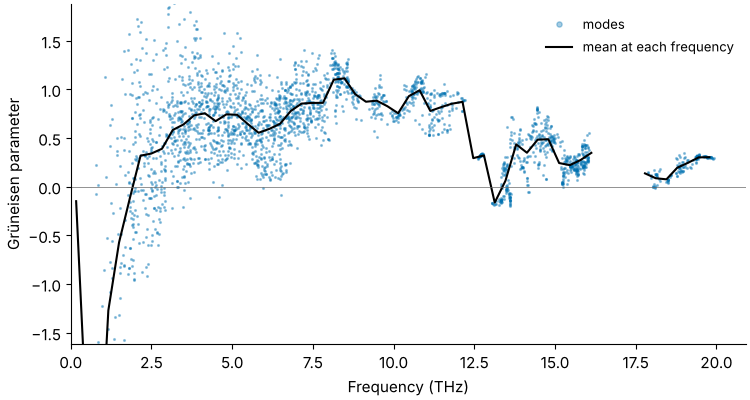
The volume Grüneisen parameters of 2,500 modes of S10 picked at random from the mesh, of which 31 lie outside the plot. A positive one softens as the crystal swells. Modes with a negative one hold 8.2% of the heat capacity at 300 K.

#### Expansion to first order

Warming at a fixed cell builds up a thermal pressure, positive in compression, whose slope with temperature is Σ c·γᵢ/V over the modes, where c is a mode's heat capacity. Letting the cell yield turns that into α = S·Σ c·γ/V. At 300 K, Cv = 2.5065 k per atom and V = 14.276 Å³ per atom, so Cv/V = 2.4240 MPa/K.

| Direction | γ, weighted by heat capacity | Thermal pressure's slope (MPa/K) | α (10⁻⁶/K) |
| --- | --- | --- | --- |
| xx | 0.528 | 1.281 | 3.88 |
| yy | 0.680 | 1.648 | 19.16 |
| zz | 0.439 | 1.064 | 24.77 |
| yz | −0.099 | −0.241 | −23.73 |
| xz | 0.000 | 0.000 | 0.05 |
| xy | 0.000 | 0.000 | −0.04 |

The first three add up to a volume coefficient of 47.8×10⁻⁶/K, and the shears are engineering strains. The tensor's principal values are 3.9, 9.8, 34.2×10⁻⁶/K. Zero-point motion alone swells the static cell by 0.91% in volume. The heat capacity at constant pressure adds T·V·α·C·α, which is 0.0213 k per atom at 300 K.

| T (K) | γ = αBV/Cv | α along a (10⁻⁶/K) | along b | along c | α volume | Volume over the static one (%) | Cp (J/(K mol of atoms)) |
| --- | --- | --- | --- | --- | --- | --- | --- |
| 30 | 0.348 | −1.30 | 1.56 | 1.28 | 2.37 | 0.915 | 1.655 |
| 40 | 0.447 | −1.47 | 2.93 | 2.66 | 5.41 | 0.919 | 2.942 |
| 50 | 0.503 | −1.43 | 4.36 | 4.32 | 8.96 | 0.926 | 4.331 |
| 75 | 0.570 | −0.82 | 7.57 | 8.74 | 17.97 | 0.960 | 7.677 |
| 100 | 0.594 | 0.01 | 9.98 | 12.70 | 25.64 | 1.015 | 10.511 |
| 125 | 0.599 | 0.80 | 11.68 | 15.88 | 31.58 | 1.086 | 12.850 |
| 150 | 0.595 | 1.50 | 12.88 | 18.33 | 36.07 | 1.171 | 14.784 |
| 200 | 0.581 | 2.60 | 14.34 | 21.64 | 42.04 | 1.368 | 17.692 |
| 250 | 0.567 | 3.36 | 15.14 | 23.62 | 45.59 | 1.588 | 19.663 |
| 300 | 0.558 | 3.88 | 15.61 | 24.87 | 47.81 | 1.822 | 21.017 |
| 350 | 0.551 | 4.24 | 15.91 | 25.69 | 49.27 | 2.064 | 21.970 |
| 400 | 0.546 | 4.51 | 16.11 | 26.26 | 50.28 | 2.313 | 22.661 |
| 450 | 0.542 | 4.70 | 16.25 | 26.66 | 51.00 | 2.567 | 23.178 |
| 500 | 0.539 | 4.84 | 16.35 | 26.96 | 51.53 | 2.823 | 23.575 |
| 600 | 0.535 | 5.04 | 16.48 | 27.36 | 52.24 | 3.342 | 24.141 |
| 700 | 0.533 | 5.17 | 16.56 | 27.61 | 52.68 | 3.867 | 24.524 |
| 800 | 0.531 | 5.25 | 16.62 | 27.77 | 52.97 | 4.395 | 24.805 |
| 900 | 0.530 | 5.31 | 16.65 | 27.89 | 53.17 | 4.926 | 25.024 |

Under 30 K the mesh is too coarse for the few modes that count. By 1000 K the strain from warming has passed 1.7% in the mean or 3% in one direction, and a theory of first order gives no value.

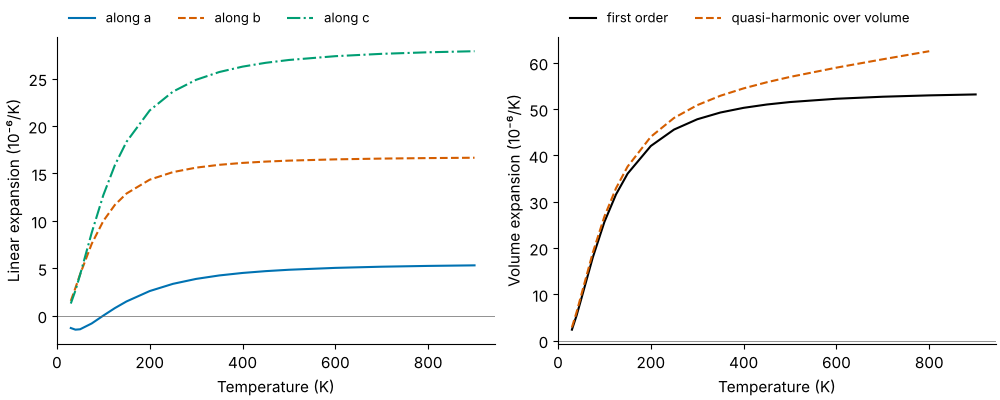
The coefficients of thermal expansion of S10, along the conventional cell's axes to first order (left) and of its volume (right). The first-order curves end before the strain from warming passes 1.7% in the mean or 3% in one direction. The quasi-harmonic curve ends where its least free energy leaves the volumes in the fit, or at 1,000 K.

#### The quasi-harmonic approximation over volume

At each of these volumes the cell's shape and the atoms were relaxed in the static potential, and the phonons were calculated again. Energies are in meV per atom, the static one being measured from the static minimum.

| Change (%) | Volume (Å³/atom) | Static energy | Static pressure (GPa) | Lowest mode (THz) | Mean (THz) | Phonons' free energy at 0 K | 300 K | 600 K | 900 K | In the fit |
| --- | --- | --- | --- | --- | --- | --- | --- | --- | --- | --- |
| −3.5 | 13.776 | 1.63 | 1.077 | 0.23 | 8.613 | 53.43 | 17.22 | −84.85 | −225.00 | yes |
| −2.0 | 13.991 | 0.52 | 0.592 | 0.24 | 8.555 | 53.07 | 16.53 | −86.11 | −226.86 | yes |
| −1.0 | 14.133 | 0.13 | 0.289 | 0.24 | 8.517 | 52.84 | 16.07 | −86.96 | −228.11 | yes |
| 0.0 | 14.276 | 0.00 | 0.000 | 0.24 | 8.480 | 52.60 | 15.60 | −87.81 | −229.37 | yes |
| 1.0 | 14.419 | 0.12 | −0.275 | 0.24 | 8.443 | 52.38 | 15.15 | −88.65 | −230.60 | yes |
| 2.0 | 14.562 | 0.49 | −0.541 | 0.25 | 8.407 | 52.15 | 14.69 | −89.49 | −231.84 | yes |
| 3.5 | 14.776 | 1.47 | −0.935 | 0.26 | 8.351 | 51.81 | 13.99 | −90.78 | −233.73 | yes |
| 5.0 | 14.990 | 2.99 | −1.346 | 0.25 | 8.293 | 51.45 | 13.26 | −92.11 | −235.70 | yes |
| 7.0 | 15.275 | 6.07 | −2.242 | 0.27 | 8.189 | 50.80 | 12.40 | −93.52 | −237.73 | no |
| 9.5 | 15.632 | 13.09 | −4.058 | 0.29 | 7.996 | 49.60 | 11.42 | −94.83 | −239.49 | no |

Modes that are imaginary or under 0.1 THz are left out of the sums, and take their entropy with them. So the fit uses the longest run of volumes round the static one in which a real lowest mode keeps a third of its frequency, the share that is left out changes by under 0.05%, the cell relaxed, and the results lie on smooth curves.

The static energy is fitted by a third-order Birch–Murnaghan curve, which gives the calculated pressures within 0.04 GPa, and the phonons' free energy by a parabola, which misses it at 300 K by at most 0.013 meV per atom. Their sum F is least at the equilibrium volume. There B = V·∂²F/∂V², α = (∂s/∂V)/B with s the entropy, and Cp = Cv + T·V·B·α².

| T (K) | Volume (Å³/atom) | B (GPa) | α volume (10⁻⁶/K) | The same to first order | Cp (J/(K mol of atoms)) |
| --- | --- | --- | --- | --- | --- |
| 0 | 14.4105 | 28.0 | 0.0 | 0.0 | 0.000 |
| 50 | 14.4126 | 28.0 | 9.8 | 9.0 | 4.372 |
| 75 | 14.4178 | 27.9 | 19.0 | 18.0 | 7.735 |
| 100 | 14.4263 | 27.8 | 26.8 | 25.6 | 10.575 |
| 125 | 14.4369 | 27.7 | 32.9 | 31.6 | 12.915 |
| 150 | 14.4496 | 27.7 | 37.6 | 36.1 | 14.847 |
| 200 | 14.4793 | 27.5 | 44.0 | 42.0 | 17.752 |
| 250 | 14.5130 | 27.3 | 48.1 | 45.6 | 19.720 |
| 300 | 14.5488 | 27.1 | 50.9 | 47.8 | 21.073 |
| 350 | 14.5867 | 26.9 | 52.9 | 49.3 | 22.028 |
| 400 | 14.6259 | 26.6 | 54.5 | 50.3 | 22.722 |
| 450 | 14.6662 | 26.4 | 55.8 | 51.0 | 23.244 |
| 500 | 14.7078 | 26.2 | 57.0 | 51.5 | 23.649 |
| 600 | 14.7933 | 25.8 | 59.0 | 52.2 | 24.235 |
| 700 | 14.8822 | 25.3 | 60.8 | 52.7 | 24.646 |
| 800 | 14.9741 | 24.8 | 62.5 | 53.0 | 24.962 |

By 900 K the least free energy has left the volumes in the fit, and no value is given.

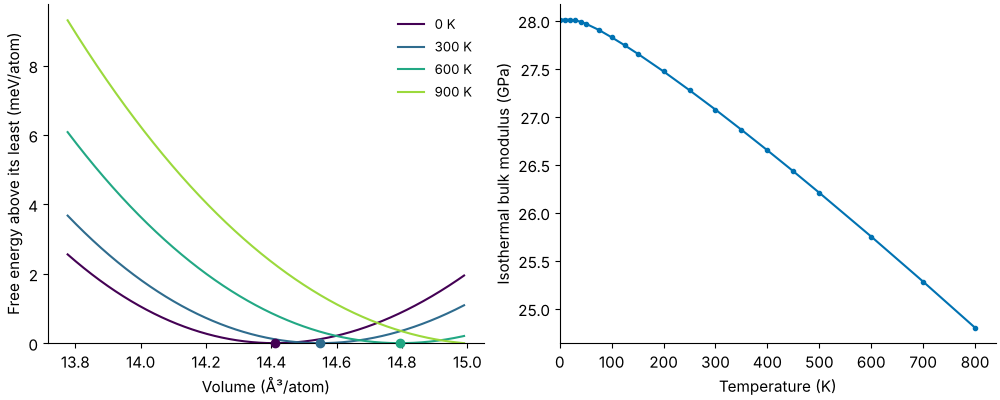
The fitted quasi-harmonic free energy of S10 against volume, each curve measured from its own lowest value, with a dot on each minimum that lies inside the range (left). The bulk modulus is the curvature at the minimum (right).

#### Error bars

The first-order calculation was repeated with a supercell of 1250 atoms, a mesh of 10×10×4 and strains of ±1.0%. Its lowest mode is 0.26 THz. At 300 K the two runs give the following.

| Run | α along a (10⁻⁶/K) | along b | along c | α volume | γ = αBV/Cv | Static B (GPa) | Cp (J/(K mol of atoms)) | Entropy (J/(K mol of atoms)) |
| --- | --- | --- | --- | --- | --- | --- | --- | --- |
| Main | 3.88 | 15.61 | 24.87 | 47.81 | 0.56 | 28.27 | 21.02 | 24.72 |
| Repeated | 3.95 | 15.49 | 24.80 | 47.80 | 0.56 | 28.22 | 21.02 | 24.72 |

The fit over volume was repeated without an outer volume.

| Fit | B (GPa) | α volume (10⁻⁶/K) |
| --- | --- | --- |
| All volumes | 27.07 | 50.86 |
| Without the smallest | 26.99 | 51.01 |
| Without the largest | 26.73 | 51.15 |

| Value | Source | Arithmetic | Change |
| --- | --- | --- | --- |
| Volume expansion, first order (10⁻⁶/K) | supercell, mesh and strain | 47.80 − 47.81 | −0.01 |
| Volume expansion, first order (10⁻⁶/K) | the two theories | 50.86 − 47.81 | 3.05 |
| Volume expansion, quasi-harmonic over volume (10⁻⁶/K) | the two theories | 47.81 − 50.86 | −3.05 |
| Volume expansion, quasi-harmonic over volume (10⁻⁶/K) | the fit's range | 51.15 − 50.86 | 0.29 |
| Grüneisen parameter, αBV/Cv | supercell, mesh and strain | 0.56 − 0.56 | 0.00 |
| Grüneisen parameter, αBV/Cv | the two theories | 3.05 × 0.0117, which is BV/Cv in 10⁶ K | 0.04 |
| Cp (J/(K mol of atoms)) | supercell, mesh and strain | 21.02 − 21.02 | 0.00 |
| Cp (J/(K mol of atoms)) | the expansion's bar | 2 × 3.05/47.81 × 0.18, which is Cp − Cv | 0.02 |
| Vibrational entropy (J/(K mol of atoms)) | supercell, mesh and strain | 24.72 − 24.72 | 0.00 |
| Static bulk modulus (GPa) | supercell, mesh and strain | 28.22 − 28.27 | −0.05 |
| Bulk modulus, quasi-harmonic over volume (GPa) | the fit's range | 26.73 − 27.07 | −0.34 |

A value's bar is the root of the sum of the squares of its changes, and at least one in the last place that is printed.

### The polymorph's values

| At 300 K | Value | Error bar | The bar covers |
| --- | --- | --- | --- |
| Volume expansion, first order (10⁻⁶/K) | 47.8 | ±3.1 | supercell, mesh and strain; the two theories |
| Volume expansion, quasi-harmonic over volume (10⁻⁶/K) | 50.9 | ±3.1 | the two theories; the fit's range |
| Grüneisen parameter, αBV/Cv | 0.56 | ±0.04 | supercell, mesh and strain; the two theories |
| Cp (J/(K mol of atoms)) | 21.02 | ±0.02 | supercell, mesh and strain; the expansion's bar |
| Vibrational entropy (J/(K mol of atoms)) | 24.72 | ±0.01 | supercell, mesh and strain |
| Static bulk modulus (GPa) | 28.3 | ±0.1 | supercell, mesh and strain |
| Bulk modulus, quasi-harmonic over volume (GPa) | 27.1 | ±0.3 | the fit's range |
| Cp (J/(g K)) | 0.524 | ±0.001 | supercell, mesh and strain; the expansion's bar |
| Debye temperature of the hot limit, from the mean square frequency (K) | 612 | not calculated | nothing |

The linear expansion of S10 at 300 K, to first order and in 10⁻⁶/K, is:

| Run | Along a | Along b | Along c | Least principal value | Middle | Greatest |
| --- | --- | --- | --- | --- | --- | --- |
| Main | 3.9 | 15.6 | 24.9 | 3.9 | 9.8 | 34.2 |
| Repeated with other settings | 3.9 | 15.5 | 24.8 | 3.9 | 9.9 | 34.0 |

No bar covers anharmonicity beyond the quasi-harmonic level or the functional's error. The potential has no spins, so magnetic order, its heat capacity and its coupling to the lattice are left out. No separate long-range electric term is added to the phonons, so the splitting of longitudinal from transverse optical modes is missing at Γ and rough near it. Values above room temperature assume that the phase survives. The electrons' heat capacity is left out.

## Thermal conductivity of the lattice of polymorph S10

The phonons here are calculated in the learned interatomic potential that was used for the structure search.

Phonons carry heat in two ways. Each mode travels as a particle until it is scattered, which gives κ = Σ c·v·v·τ/V from its heat capacity c, group velocity v and lifetime τ. Where branches lie closer together than their widths, heat also passes between them like a wave. That second part, the coherence, comes from the terms of the Green–Kubo formula that join two different branches at one wave vector, each weighted by a Lorentzian of their difference in frequency with the sum of their widths. It is negligible in simple crystals, but its share grows with temperature, and it can dominate in large or soft cells. Both need the modes' widths, and so the cubic part of the energy.

### Polymorph S10

The structure (25 atoms in the primitive cell) is at rest in the potential, and its harmonic constants come from a supercell of 3100 atoms.

#### How anharmonic it is

Six supercells were drawn at each temperature from the harmonic phonons' own distribution of displacements, with zero-point motion and without modes under 0.3 THz. The measure is the rms of the force that the harmonic constants miss, over the rms of the whole force. The test's supercell is smaller than the phonons', and has harmonic constants of its own. Perturbation theory is taken here to be rough where that passes 0.4.

| T (K) | All atoms | O | F | Fe | Pd |
| --- | --- | --- | --- | --- | --- |
| 100 | 0.219 | 0.183 | 0.217 | 0.249 | 0.184 |
| 300 | 0.277 | 0.247 | 0.269 | 0.328 | 0.211 |
| 600 | 0.368 | 0.315 | 0.397 | 0.398 | 0.278 |

#### Third-order force constants

Each atom of the primitive cell was moved by ±0.03 Å along each axis, together with each atom within 5.44 Å of it, in a supercell of 175 atoms. That took 41,868 supercells. From the force F on a third atom, Φ = −[F(+,+) − F(+,−) − F(−,+) + F(−,−)]/(4h²), where h is the step. The constants were kept for the 25,501 ordered sets of three atoms, the first in the primitive cell, that all lie within that range of one another. They should not depend on the order of the three, and averaging over the orders changed them by 0.37%. They should also sum to zero over any one atom, since moving the whole crystal costs nothing. The cut-off breaks that rule slightly, and restoring it changed them by 1.74%.

#### Widths

A mode decays into two others, or merges with one, at a rate given by the golden rule, and its width is that rate over 2π. The sum runs over a mesh of 240 wave vectors, of which 72 are distinct, with tetrahedra for the conservation of energy. Natural isotopes add a width that doesn't depend on temperature. Widths here are full widths in THz, and a lifetime is τ = 1/(2π × width). These are the optical modes at Γ. The rule fails for a mode that is wider than its frequency, and overstates the isotopes' width in a flat branch. No separate long-range electric term is added to the phonons, so the splitting of longitudinal from transverse optical modes is missing at Γ and rough near it.

| Mode | THz | Width at 100 K | 300 K | 600 K | From isotopes | Lifetime at 300 K (ps) |
| --- | --- | --- | --- | --- | --- | --- |
| 4 | 0.83 | 0.0413 | 0.1494 | 0.3057 | 0.0000 | 1.07 |
| 5 | 1.34 | 0.0087 | 0.0327 | 0.0676 | 0.0000 | 4.86 |
| 6 | 1.55 | 0.0089 | 0.0376 | 0.0792 | 0.0000 | 4.23 |
| 7 | 1.87 | 0.0276 | 0.1052 | 0.2166 | 0.0000 | 1.51 |
| 8 | 2.30 | 0.0199 | 0.0777 | 0.1619 | 0.0000 | 2.05 |
| 9 | 2.49 | 0.0816 | 0.2632 | 0.5342 | 0.0000 | 0.605 |
| 10 | 2.52 | 0.0162 | 0.0644 | 0.1348 | 0.0002 | 2.46 |
| 11 | 2.95 | 0.0331 | 0.1299 | 0.2710 | 0.0002 | 1.22 |
| 12 | 2.96 | 0.0260 | 0.1071 | 0.2240 | 0.0002 | 1.48 |
| 13 | 3.15 | 0.0373 | 0.1357 | 0.2797 | 0.0002 | 1.17 |
| 14 | 3.46 | 0.0166 | 0.0600 | 0.1237 | 0.0042 | 2.48 |
| 15 | 3.60 | 0.0129 | 0.0507 | 0.1058 | 0.0052 | 2.85 |
| 16 | 3.75 | 0.0131 | 0.0520 | 0.1094 | 0.0015 | 2.98 |
| 17 | 3.83 | 0.0204 | 0.0746 | 0.1532 | 0.0019 | 2.08 |
| 18 | 3.88 | 0.0404 | 0.1513 | 0.3170 | 0.0004 | 1.05 |
| 19 | 4.06 | 0.0284 | 0.1186 | 0.2501 | 0.0004 | 1.34 |
| 20 | 4.16 | 0.0284 | 0.1065 | 0.2200 | 0.0008 | 1.48 |
| 21 | 4.52 | 0.0314 | 0.1156 | 0.2406 | 0.0011 | 1.36 |
| 22 | 4.64 | 0.0454 | 0.1691 | 0.3504 | 0.0000 | 0.941 |
| 23 | 4.97 | 0.1044 | 0.3188 | 0.6442 | 0.0007 | 0.498 |
| 24 | 5.14 | 0.0516 | 0.1807 | 0.3716 | 0.0000 | 0.880 |
| 25 | 5.26 | 0.0699 | 0.2134 | 0.4312 | 0.0006 | 0.744 |
| 26 | 5.35 | 0.0363 | 0.1293 | 0.2685 | 0.0012 | 1.22 |
| 27 | 5.53 | 0.0400 | 0.1444 | 0.2994 | 0.0001 | 1.10 |
| 28 | 5.69 | 0.0363 | 0.1270 | 0.2615 | 0.0002 | 1.25 |
| 29 | 5.99 | 0.0494 | 0.1776 | 0.3720 | 0.0002 | 0.895 |
| 30 | 6.04 | 0.0521 | 0.1967 | 0.4131 | 0.0002 | 0.808 |
| 31 | 6.16 | 0.0348 | 0.1452 | 0.3114 | 0.0004 | 1.09 |
| 32 | 6.29 | 0.0368 | 0.1440 | 0.3040 | 0.0005 | 1.10 |
| 33 | 6.44 | 0.0531 | 0.1945 | 0.4067 | 0.0004 | 0.817 |
| 34 | 6.68 | 0.0482 | 0.1711 | 0.3543 | 0.0006 | 0.927 |
| 35 | 6.97 | 0.0602 | 0.2000 | 0.4120 | 0.0001 | 0.795 |
| 36 | 7.11 | 0.0713 | 0.2255 | 0.4615 | 0.0008 | 0.703 |
| 37 | 7.21 | 0.0683 | 0.2256 | 0.4645 | 0.0001 | 0.705 |
| 38 | 7.31 | 0.0912 | 0.2779 | 0.5629 | 0.0004 | 0.572 |
| 39 | 7.44 | 0.0572 | 0.1552 | 0.3085 | 0.0035 | 1.00 |
| 40 | 7.74 | 0.0601 | 0.1684 | 0.3373 | 0.0025 | 0.932 |
| 41 | 7.91 | 0.0903 | 0.2841 | 0.5822 | 0.0008 | 0.559 |
| 42 | 8.04 | 0.0643 | 0.2100 | 0.4341 | 0.0000 | 0.758 |
| 43 | 8.24 | 0.1018 | 0.2961 | 0.5972 | 0.0002 | 0.537 |
| 44 | 8.25 | 0.0871 | 0.2436 | 0.4900 | 0.0034 | 0.644 |
| 45 | 8.48 | 0.1068 | 0.3387 | 0.6975 | 0.0002 | 0.470 |
| 46 | 8.70 | 0.0802 | 0.2458 | 0.5040 | 0.0001 | 0.647 |
| 47 | 9.00 | 0.1378 | 0.4220 | 0.8662 | 0.0000 | 0.377 |
| 48 | 9.35 | 0.1378 | 0.4240 | 0.8729 | 0.0012 | 0.374 |
| 49 | 9.40 | 0.1400 | 0.3875 | 0.7803 | 0.0015 | 0.409 |
| 50 | 9.61 | 0.1188 | 0.3354 | 0.6766 | 0.0014 | 0.473 |
| 51 | 10.36 | 0.1081 | 0.3095 | 0.6291 | 0.0006 | 0.513 |
| 52 | 10.50 | 0.1537 | 0.4066 | 0.8128 | 0.0009 | 0.391 |
| 53 | 10.64 | 0.1468 | 0.3799 | 0.7549 | 0.0017 | 0.417 |
| 54 | 10.88 | 0.1338 | 0.3656 | 0.7347 | 0.0037 | 0.431 |
| 55 | 11.07 | 0.1346 | 0.3461 | 0.6872 | 0.0021 | 0.457 |
| 56 | 12.77 | 0.1258 | 0.3330 | 0.6653 | 0.0004 | 0.477 |
| 57 | 13.01 | 0.0462 | 0.1290 | 0.2609 | 0.0004 | 1.23 |
| 58 | 13.29 | 0.0593 | 0.2406 | 0.5245 | 0.0050 | 0.648 |
| 59 | 13.41 | 0.1665 | 0.4468 | 0.8974 | 0.0005 | 0.356 |
| 60 | 13.48 | 0.1412 | 0.3700 | 0.7422 | 0.0026 | 0.427 |
| 61 | 14.26 | 0.1930 | 0.4492 | 0.8780 | 0.0002 | 0.354 |
| 62 | 14.52 | 0.1347 | 0.3057 | 0.5939 | 0.0006 | 0.520 |
| 63 | 14.59 | 0.1746 | 0.4419 | 0.8784 | 0.0015 | 0.359 |
| 64 | 14.97 | 0.1121 | 0.2595 | 0.5052 | 0.0019 | 0.609 |
| 65 | 15.14 | 0.0826 | 0.2110 | 0.4196 | 0.0000 | 0.754 |
| 66 | 15.55 | 0.0967 | 0.2438 | 0.4829 | 0.0060 | 0.637 |
| 67 | 15.65 | 0.0771 | 0.2044 | 0.4103 | 0.0131 | 0.732 |
| 68 | 15.82 | 0.2057 | 0.4273 | 0.8150 | 0.0011 | 0.371 |
| 69 | 15.90 | 0.1973 | 0.4217 | 0.8084 | 0.0015 | 0.376 |
| 70 | 16.06 | 0.1665 | 0.3789 | 0.7346 | 0.0000 | 0.420 |
| 71 | 17.86 | 0.3674 | 0.7087 | 1.3197 | 0.0000 | 0.225 |
| 72 | 18.95 | 0.6394 | 1.1179 | 2.0328 | 0.0001 | 0.142 |
| 73 | 19.24 | 0.3257 | 0.5814 | 1.0609 | 0.0040 | 0.272 |
| 74 | 19.36 | 0.2938 | 0.5301 | 0.9686 | 0.0107 | 0.294 |
| 75 | 19.95 | 0.2294 | 0.4124 | 0.7523 | 0.0000 | 0.386 |

Over the whole mesh at 300 K, with the branches numbered by frequency and the means weighted by heat capacity:

| Branch | Mean THz | Heat capacity (kJ/(m³ K)) | Mean speed (km/s) | Mean width (THz) | Particle conductivity (mW/(m K)) |
| --- | --- | --- | --- | --- | --- |
| 1 | 1.39 | 38.4 | 1.513 | 0.0523 | 195.4 |
| 2 | 1.60 | 38.3 | 1.379 | 0.0343 | 226.0 |
| 3 | 1.84 | 38.2 | 1.441 | 0.0541 | 125.6 |
| 4 | 2.02 | 38.3 | 1.427 | 0.0569 | 104.8 |
| 5 | 2.23 | 38.3 | 1.387 | 0.0697 | 71.9 |
| 6 | 2.41 | 38.2 | 1.146 | 0.0706 | 59.2 |
| 7 | 2.60 | 38.1 | 0.989 | 0.0932 | 29.6 |
| 8 | 2.77 | 38.1 | 0.965 | 0.0950 | 25.5 |
| 9 | 2.92 | 38.0 | 0.851 | 0.0919 | 19.7 |
| 10 | 3.10 | 37.9 | 0.848 | 0.0996 | 18.2 |
| 11 | 3.26 | 37.8 | 0.697 | 0.0921 | 12.2 |
| 12 | 3.38 | 37.8 | 0.602 | 0.0847 | 11.1 |
| 13 | 3.50 | 37.7 | 0.556 | 0.0795 | 9.2 |
| 14 | 3.64 | 37.6 | 0.503 | 0.0849 | 7.5 |
| 15 | 3.75 | 37.5 | 0.613 | 0.0963 | 9.9 |
| 16 | 3.90 | 37.5 | 0.695 | 0.1134 | 11.1 |
| 17 | 4.03 | 37.4 | 0.572 | 0.1123 | 7.3 |
| 18 | 4.15 | 37.3 | 0.660 | 0.1164 | 9.1 |
| 19 | 4.30 | 37.2 | 0.581 | 0.1244 | 7.0 |
| 20 | 4.45 | 37.1 | 0.549 | 0.1244 | 6.2 |
| 21 | 4.60 | 37.0 | 0.572 | 0.1406 | 6.3 |
| 22 | 4.77 | 36.9 | 0.543 | 0.1490 | 5.3 |
| 23 | 4.92 | 36.7 | 0.617 | 0.1530 | 6.3 |
| 24 | 5.07 | 36.6 | 0.590 | 0.1664 | 5.4 |
| 25 | 5.21 | 36.5 | 0.501 | 0.1610 | 3.8 |
| 26 | 5.37 | 36.4 | 0.551 | 0.1523 | 4.5 |
| 27 | 5.53 | 36.3 | 0.585 | 0.1629 | 5.2 |
| 28 | 5.68 | 36.1 | 0.545 | 0.1659 | 4.3 |
| 29 | 5.81 | 36.0 | 0.507 | 0.1773 | 3.4 |
| 30 | 5.92 | 35.9 | 0.522 | 0.1751 | 3.7 |
| 31 | 6.05 | 35.8 | 0.510 | 0.1758 | 3.3 |
| 32 | 6.19 | 35.7 | 0.559 | 0.1810 | 3.9 |
| 33 | 6.31 | 35.6 | 0.572 | 0.1840 | 4.2 |
| 34 | 6.45 | 35.4 | 0.573 | 0.1778 | 4.3 |
| 35 | 6.58 | 35.3 | 0.643 | 0.1826 | 5.2 |
| 36 | 6.72 | 35.2 | 0.697 | 0.1894 | 6.3 |
| 37 | 6.85 | 35.0 | 0.779 | 0.1948 | 7.8 |
| 38 | 6.97 | 34.9 | 0.768 | 0.2013 | 6.9 |
| 39 | 7.09 | 34.8 | 0.809 | 0.1930 | 7.2 |
| 40 | 7.24 | 34.6 | 0.852 | 0.2209 | 7.3 |
| 41 | 7.41 | 34.4 | 0.814 | 0.2454 | 6.0 |
| 42 | 7.57 | 34.3 | 0.775 | 0.2516 | 5.1 |
| 43 | 7.75 | 34.1 | 0.785 | 0.2499 | 5.4 |
| 44 | 8.08 | 33.7 | 0.621 | 0.3172 | 3.0 |
| 45 | 8.27 | 33.5 | 0.368 | 0.3284 | 1.0 |
| 46 | 8.46 | 33.3 | 0.426 | 0.3011 | 1.5 |
| 47 | 8.69 | 33.0 | 0.559 | 0.3258 | 2.2 |
| 48 | 9.41 | 32.1 | 0.438 | 0.3863 | 1.0 |
| 49 | 9.61 | 31.9 | 0.388 | 0.3689 | 0.9 |
| 50 | 10.13 | 31.2 | 0.854 | 0.3868 | 3.8 |
| 51 | 10.58 | 30.6 | 0.463 | 0.3579 | 1.2 |
| 52 | 10.81 | 30.3 | 0.496 | 0.3442 | 1.4 |
| 53 | 11.20 | 29.8 | 0.853 | 0.4092 | 3.1 |
| 54 | 11.43 | 29.5 | 0.826 | 0.4160 | 3.2 |
| 55 | 11.79 | 29.0 | 1.098 | 0.4193 | 5.4 |
| 56 | 12.69 | 27.7 | 0.161 | 0.3381 | 0.1 |
| 57 | 13.31 | 26.9 | 0.418 | 0.1303 | 2.4 |
| 58 | 13.46 | 26.7 | 0.306 | 0.3011 | 0.6 |
| 59 | 13.56 | 26.5 | 0.321 | 0.2623 | 0.7 |
| 60 | 13.86 | 26.1 | 0.519 | 0.4329 | 1.1 |
| 61 | 14.26 | 25.5 | 0.471 | 0.4274 | 0.9 |
| 62 | 14.52 | 25.1 | 0.504 | 0.3460 | 1.1 |
| 63 | 14.71 | 24.9 | 0.426 | 0.3266 | 0.9 |
| 64 | 14.90 | 24.6 | 0.414 | 0.3193 | 0.9 |
| 65 | 15.27 | 24.1 | 0.388 | 0.2677 | 1.0 |
| 66 | 15.47 | 23.8 | 0.332 | 0.2670 | 0.7 |
| 67 | 15.62 | 23.6 | 0.284 | 0.3273 | 0.4 |
| 68 | 15.79 | 23.3 | 0.292 | 0.3746 | 0.4 |
| 69 | 15.89 | 23.2 | 0.195 | 0.3972 | 0.1 |
| 70 | 15.98 | 23.0 | 0.203 | 0.3949 | 0.2 |
| 71 | 18.09 | 20.1 | 0.348 | 0.7108 | 0.2 |
| 72 | 18.66 | 19.3 | 0.525 | 0.7402 | 0.5 |
| 73 | 19.01 | 18.8 | 0.523 | 0.6884 | 0.4 |
| 74 | 19.40 | 18.3 | 0.207 | 0.5188 | 0.1 |
| 75 | 19.75 | 17.9 | 0.354 | 0.4565 | 0.3 |

The heat capacity comes to 2.42 MJ/(m³ K), and the last column to 1.13 W/(m K). The mean mode moves at 0.66 km/s and has a width of 0.22 THz, against a mean spacing between branches of 19.95/75 = 0.27 THz. Weighted by the particle conductivity, the median speed is 1.77 km/s, the median lifetime 3.6 ps and the median mean free path 6.2 nm.

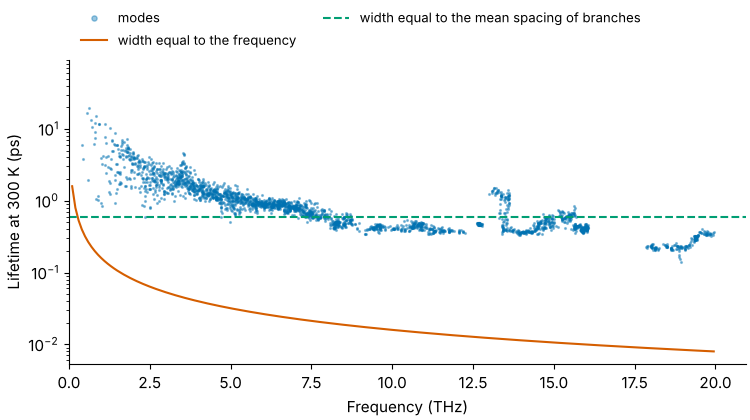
The lifetimes at 300 K of 2,500 modes of S10, picked at random from the mesh's distinct wave vectors. Modes below the dashed line overlap their neighbours, as do some above it where branches crowd. Below the solid line a mode would hardly oscillate, and none of those drawn lies there.

#### The conductivity

Conductivities are in W/(m K). x, y and z are the Cartesian axes in which the conventional cell's unit vectors are a = (1.000, 0.001, −0.001), b = (0.492, 0.870, −0.008), c = (0.001, −0.004, 1.000).

| T (K) | xx | yy | zz | yz | xz | xy | Mean as particles | Mean between branches | Mean in total | Width ÷ frequency, capped at 100%, mean by heat capacity |
| --- | --- | --- | --- | --- | --- | --- | --- | --- | --- | --- |
| 50 | 16.197 | 8.682 | 3.687 | 0.127 | −0.009 | 0.006 | 9.488 | 0.034 | 9.522 | 0.3% |
| 100 | 6.383 | 3.750 | 1.663 | 0.108 | −0.003 | 0.002 | 3.755 | 0.177 | 3.932 | 0.9% |
| 150 | 4.173 | 2.617 | 1.232 | 0.108 | −0.002 | 0.001 | 2.354 | 0.320 | 2.674 | 1.4% |
| 200 | 3.246 | 2.139 | 1.074 | 0.112 | −0.002 | 0.001 | 1.724 | 0.429 | 2.153 | 1.9% |
| 300 | 2.426 | 1.709 | 0.966 | 0.121 | −0.001 | 0.001 | 1.128 | 0.572 | 1.700 | 3.0% |
| 400 | 2.049 | 1.508 | 0.933 | 0.125 | −0.001 | 0.001 | 0.841 | 0.656 | 1.497 | 4.0% |
| 500 | 1.830 | 1.390 | 0.920 | 0.127 | −0.001 | 0.000 | 0.671 | 0.710 | 1.380 | 5.0% |
| 600 | 1.685 | 1.311 | 0.915 | 0.126 | −0.001 | 0.000 | 0.558 | 0.746 | 1.304 | 6.0% |
| 750 | 1.537 | 1.231 | 0.910 | 0.124 | −0.001 | 0.000 | 0.446 | 0.780 | 1.226 | 7.5% |
| 900 | 1.435 | 1.175 | 0.906 | 0.120 | 0.000 | 0.000 | 0.371 | 0.801 | 1.172 | 9.0% |

At 300 K the principal values are 0.947, 1.73 and 2.43, and the terms between branches give 34% of the mean. From 300 to 600 K the mean goes as T to the power −0.38, where particles with a classical heat capacity would give −1. The value at 50 K hangs on few modes, and is the least sure.

With the heat capacity C, the mean conductivity gives the diffusivity κ/C, which sets how fast a change of temperature spreads, and the effusivity √(κC), which sets how much heat a surface takes up.

| T (K) | κ (W/(m K)) | C (MJ/(m³ K)) | Diffusivity (mm²/s) | Effusivity (W √s/(m² K)) |
| --- | --- | --- | --- | --- |
| 100 | 3.93 | 1.22 | 3.22 | 2190 |
| 300 | 1.70 | 2.42 | 0.702 | 2030 |
| 600 | 1.30 | 2.76 | 0.472 | 1900 |

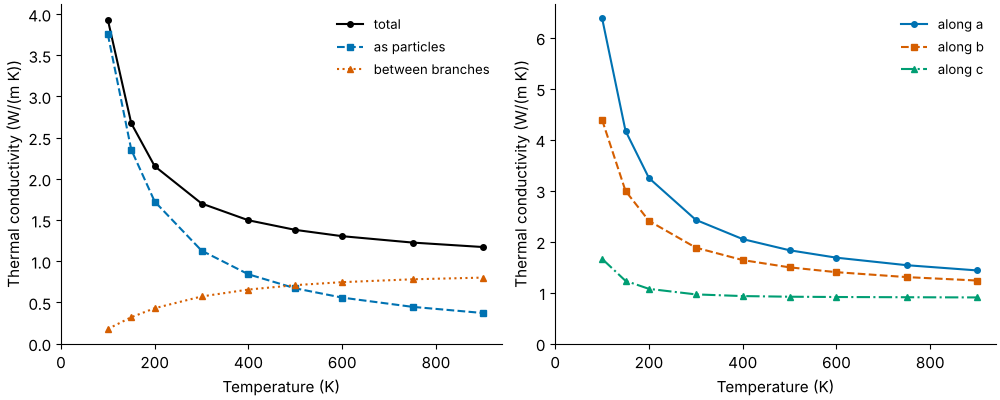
The lattice's thermal conductivity of S10, from the first run (on a mesh, with Lorentzian lines), as the mean over directions with its two parts (left), and in total along the conventional cell's axes (right).

#### Which phonons carry it

| Frequency (THz) | Particle conductivity at 300 K (mW/(m K)) |
| --- | --- |
| 0.00 to 1.00 | 195.7 |
| 1.00 to 2.00 | 456.9 |
| 2.00 to 2.99 | 204.0 |
| 2.99 to 3.99 | 81.0 |
| 3.99 to 4.99 | 45.2 |
| 4.99 to 5.99 | 32.0 |
| 5.99 to 6.98 | 37.7 |
| 6.98 to 7.98 | 35.3 |
| 7.98 to 8.98 | 7.7 |
| 8.98 to 9.98 | 3.1 |
| 9.98 to 10.97 | 5.8 |
| 10.97 to 11.97 | 10.0 |
| 11.97 to 12.97 | 1.2 |
| 12.97 to 13.97 | 4.5 |
| 13.97 to 14.96 | 3.6 |
| 14.96 to 15.96 | 3.1 |
| 15.96 to 16.96 | 0.1 |
| 16.96 to 17.96 | 0.0 |
| 17.96 to 18.95 | 0.9 |
| 18.95 to 19.95 | 0.6 |

| Mean free path up to (nm) | Share of the particle conductivity |
| --- | --- |
| 0.24 | 0.9% |
| 0.48 | 4.0% |
| 0.96 | 13.0% |
| 1.9 | 24.6% |
| 3.9 | 38.6% |
| 7.7 | 56.4% |
| 15 | 76.2% |
| 31 | 90.4% |

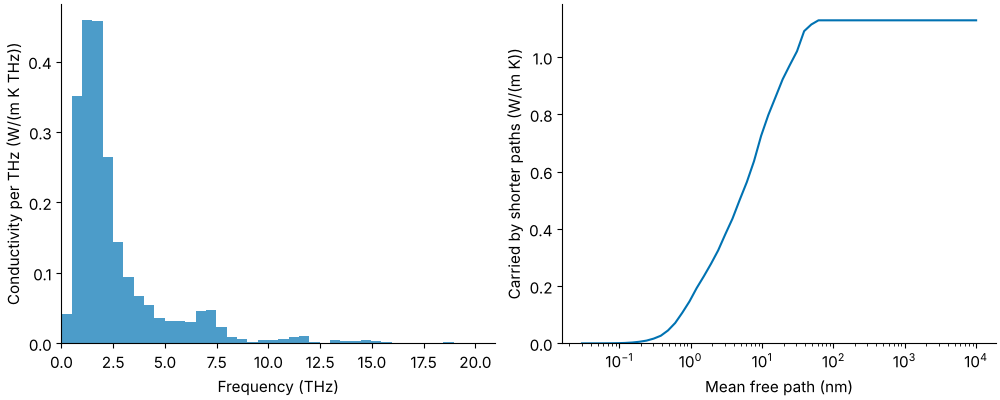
Which phonons of S10 carry the particle part of the conductivity at 300 K, by frequency (left) and accumulated over mean free path (right). Half of it comes from under 1.8 THz, and half from paths shorter than 6.2 nm.

Walls a distance L apart add a rate of about v/L to each mode. This is the mean conductivity with them, taking the terms between branches as unchanged, beside that of an isotopically pure crystal.

| T (K) | Large crystal | L = 10 nm | L = 30 nm | L = 100 nm | L = 1,000 nm | No isotopes |
| --- | --- | --- | --- | --- | --- | --- |
| 100 | 3.93 | 1.37 | 2.12 | 2.95 | 3.77 | 3.97 |
| 300 | 1.70 | 1.26 | 1.46 | 1.60 | 1.69 | 1.70 |
| 600 | 1.30 | 1.16 | 1.23 | 1.28 | 1.30 | 1.30 |

#### Convergence

At 300 K, as means over directions in W/(m K):

| Run | Wave vectors | Range of the constants (Å) | As particles | Between branches | Total |
| --- | --- | --- | --- | --- | --- |
| Main | 240 | 5.44 | 1.128 | 0.572 | 1.700 |
| Coarser mesh | 96 | 5.44 | 1.039 | 0.591 | 1.630 |
| Coarser mesh and shorter range | 96 | 4.47 | 0.996 | 0.598 | 1.594 |

The runs' differences give an error bar on the mean at 300 K. Where the finer mesh gives more, what a mesh misses is taken to go as its spacing.

| Source | Arithmetic | Change (W/(m K)) |
| --- | --- | --- |
| Mesh, carried on to an endless one | (1.700 − 1.630)/(∛(240/96) − 1) | 0.196 |
| Range of the constants | 1.594 − 1.630 | −0.036 |

The root of the sum of their squares is 0.199 W/(m K).

A finite mesh misses the longest sound waves, and relaxation times treat collisions that keep the crystal momentum as if they resisted the flow. Both tend to make the value too low, and leaving out four-phonon scattering and defects makes it too high.

### The polymorph's values

At 300 K the mean is 1.70 ± 0.20 W/(m K). That bar is the mean's alone, and covers the mesh and the range of the third-order constants, but those constants weren't tested against DFT for S10. It doesn't cover the harmonic supercell's size, four-phonon scattering, the shift of frequencies with temperature or defects, which may matter more.

At 300 K S10 conducts 2.43, 1.88 and 0.965 W/(m K) along its conventional axes a, b and c. Half of its particle part comes from mean free paths under 6.2 nm, and grains of 30 nm would bring the mean down to 1.46 W/(m K).

This is the lattice's part alone. If it is a metal, as in the DFT that relaxed it, the electrons carry heat too and scatter the phonons, and both are left out. The potential has no spins, so magnetic order, its heat capacity and its coupling to the lattice are left out. No separate long-range electric term is added to the phonons, so the splitting of longitudinal from transverse optical modes is missing at Γ and rough near it. The values are for a perfect crystal, and assume that the phase survives at each temperature.



## Inelastic neutron scattering of polymorph S10

The phonons here are calculated in the learned interatomic potential that was used for the structure search.

A neutron that creates a phonon loses that phonon's energy, so the scattering at each momentum transfer Q maps the spectrum. For one mode of angular frequency ω and eigenvector e, the strength is |Σ b·exp(−Q·U·Q/2)·(Q·e)/√m|²·(n + 1)·ħ/(2ω). Σ runs over the primitive cell's N atoms, b is the natural element's coherent scattering length in pymatgen's table, U the atom's mean square displacement, m its mass and n the mode's occupation. The dynamical matrix is taken at Q with the atoms' positions in its phases, so e already holds the phase factor through which the atoms interfere. S(Q, E) is the sum of the strengths in an energy bin, averaged over the directions of Q, and divided by N and by the bin's width. Modes under 0.1 THz are left out.

### Polymorph S10

The phonons are the learned potential's, from a supercell of 3100 atoms. In each of 40 shells of Q, 0.25 1/Å thick, 100 vectors were drawn at random. The table gives S(Q, E) in thousandths of fm² per meV and atom, averaged over ranges of Q in 1/Å. Empty rows are skipped. Below the optical modes the scattering comes from few of the vectors, and is the least sure. Warming fills the low modes, but its thermal factor also weakens every one-phonon line, so the warm spectrum can lie under the cold one at high energies.

| Energy (meV) | 20 K, Q 0 to 2 | 20 K, Q 2 to 4 | 20 K, Q 4 to 6 | 20 K, Q 6 to 8 | 20 K, Q 8 to 10 | 300 K, Q 2 to 10 |
| --- | --- | --- | --- | --- | --- | --- |
| 0.0 to 2.1 | 0.4 | 5.7 | 17.3 | 37.2 | 88.6 | 249.6 |
| 2.1 to 4.3 | 1.7 | 15.7 | 40.1 | 77.4 | 147.1 | 279.9 |
| 4.3 to 6.4 | 2.5 | 23.7 | 65.5 | 114.3 | 178.0 | 285.1 |
| 6.4 to 8.6 | 3.8 | 40.5 | 96.0 | 201.0 | 256.0 | 352.1 |
| 8.6 to 10.7 | 4.2 | 47.8 | 116.4 | 224.1 | 285.3 | 314.8 |
| 10.7 to 12.9 | 3.1 | 41.7 | 103.1 | 190.1 | 249.1 | 226.8 |
| 12.9 to 15.0 | 3.2 | 38.9 | 92.2 | 187.9 | 235.0 | 190.9 |
| 15.0 to 17.2 | 3.0 | 34.9 | 87.4 | 159.1 | 212.0 | 149.7 |
| 17.2 to 19.3 | 2.9 | 31.4 | 78.8 | 140.0 | 193.1 | 119.5 |
| 19.3 to 21.4 | 2.6 | 26.8 | 65.2 | 124.2 | 161.5 | 97.0 |
| 21.4 to 23.6 | 2.7 | 24.8 | 59.1 | 110.0 | 143.4 | 80.5 |
| 23.6 to 25.7 | 3.4 | 30.2 | 71.3 | 131.3 | 185.0 | 93.8 |
| 25.7 to 27.9 | 3.3 | 25.7 | 63.5 | 113.8 | 159.7 | 78.9 |
| 27.9 to 30.0 | 3.4 | 19.0 | 45.6 | 85.0 | 123.4 | 55.3 |
| 30.0 to 32.2 | 3.0 | 14.7 | 37.1 | 67.5 | 99.3 | 42.6 |
| 32.2 to 34.3 | 2.2 | 12.2 | 27.2 | 56.5 | 77.1 | 34.9 |
| 34.3 to 36.5 | 1.9 | 12.1 | 27.6 | 50.5 | 75.5 | 32.8 |
| 36.5 to 38.6 | 0.2 | 1.8 | 3.6 | 6.7 | 11.3 | 4.9 |
| 38.6 to 40.7 | 1.1 | 9.7 | 24.3 | 47.1 | 63.1 | 30.0 |
| 40.7 to 42.9 | 0.4 | 3.4 | 8.7 | 16.8 | 25.7 | 11.1 |
| 42.9 to 45.0 | 1.2 | 7.6 | 21.8 | 38.3 | 61.3 | 26.0 |
| 45.0 to 47.2 | 1.1 | 6.7 | 17.9 | 30.2 | 46.8 | 21.1 |
| 47.2 to 49.3 | 0.6 | 3.9 | 13.0 | 21.6 | 32.4 | 14.6 |
| 49.3 to 51.5 | 0.2 | 1.9 | 4.7 | 8.7 | 12.4 | 5.6 |
| 51.5 to 53.6 | 0.5 | 3.7 | 9.6 | 18.5 | 24.6 | 10.0 |
| 53.6 to 55.8 | 0.9 | 7.3 | 19.0 | 30.0 | 48.3 | 20.2 |
| 55.8 to 57.9 | 1.0 | 7.0 | 20.3 | 34.8 | 56.7 | 21.8 |
| 57.9 to 60.1 | 0.8 | 5.5 | 15.4 | 23.8 | 39.8 | 14.6 |
| 60.1 to 62.2 | 1.2 | 7.3 | 20.7 | 33.4 | 53.0 | 20.0 |
| 62.2 to 64.3 | 1.3 | 7.0 | 19.3 | 31.1 | 50.8 | 20.1 |
| 64.3 to 66.5 | 2.8 | 11.2 | 31.5 | 48.7 | 85.0 | 29.9 |
| 72.9 to 75.1 | 0.5 | 1.9 | 5.2 | 8.2 | 15.6 | 5.0 |
| 75.1 to 77.2 | 0.6 | 1.9 | 5.6 | 8.6 | 14.3 | 5.0 |
| 77.2 to 79.4 | 1.1 | 3.3 | 8.9 | 14.2 | 23.9 | 8.3 |
| 79.4 to 81.5 | 1.1 | 4.3 | 11.3 | 20.1 | 32.2 | 12.3 |
| 81.5 to 83.6 | 0.4 | 1.7 | 4.8 | 7.7 | 14.7 | 5.3 |

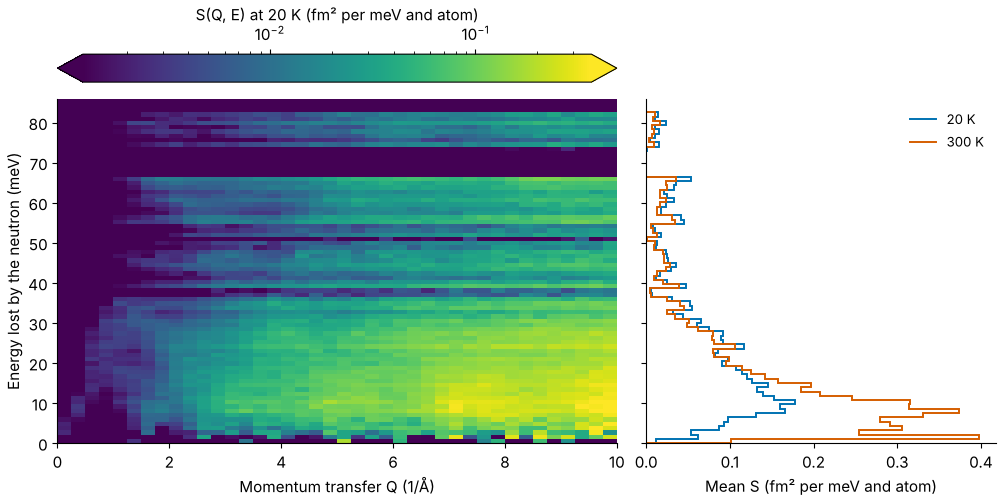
The coherent one-phonon scattering by a powder of S10 at 20 K (left, on a logarithmic scale), and its mean over Q from 2 to 10 1/Å at two temperatures (right). The speckle comes from sampling 100 vectors in each shell of Q.

These are the peaks of the mean spectrum at 20 K. A peak is a bin, 1.07 meV wide, that stands over three combined standard errors above the dip between it and any higher one. The search starts after the first bin that lies wholly above 0.1 THz, and at most the ten highest are listed.

| Energy (meV) | THz | S (fm² per meV and atom) | Standard error of S over ten batches of directions |
| --- | --- | --- | --- |
| 10.2 | 2.46 | 0.1774 | ±0.0042 |
| 14.5 | 3.50 | 0.1452 | ±0.0014 |
| 24.1 | 5.83 | 0.1169 | ±0.0016 |
| 33.8 | 8.17 | 0.0548 | ±0.0009 |
| 39.1 | 9.46 | 0.0476 | ±0.0008 |
| 44.5 | 10.76 | 0.0353 | ±0.0011 |
| 55.2 | 13.35 | 0.0446 | ±0.0010 |
| 60.6 | 14.65 | 0.0329 | ±0.0006 |
| 66.0 | 15.95 | 0.0532 | ±0.0008 |
| 79.9 | 19.32 | 0.0233 | ±0.0003 |

### Limits

The bars cover the sampling alone. Incoherent scattering, absorption, scattering by several phonons and the modes' widths are left out, as is which Q and E an instrument can reach. No separate long-range electric term is added to the phonons, so the splitting of longitudinal from transverse optical modes is missing at Γ and rough near it. The potential has no spins, and magnetic scattering is left out.

## Powder patterns and thermal motion of polymorph S10

DFT here is VASP in r²SCAN+rVV10.

The phonons here are calculated in the learned interatomic potential that was used for the structure search.

A powder pattern is how a laboratory would recognise the phase. The lines' places follow from the cell by Bragg's law, λ = 2d sin θ, and their strengths from the structure factor F = Σ f·exp(−2π² g·U·g)·exp(2πi g·r), summed over the atoms. Here g is the reciprocal vector of length 1/d, r an atom's place, U its tensor of mean square displacements, and f its scattering strength. For X-rays f starts at the atomic number and falls with sin θ/λ, and for neutrons it's a fixed length, which doesn't grow with the atomic number. Both come from standard tables for neutral, natural atoms. The wavelength is set to λ = 1.5406 Å (copper Kα₁) throughout.

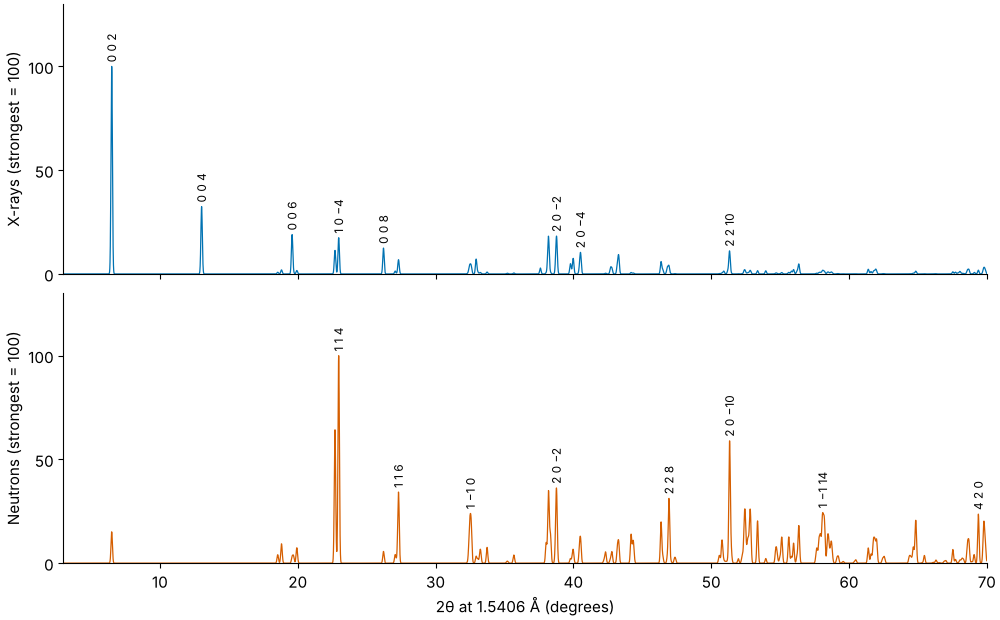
The calculated powder pattern of S10, for X-rays (top) and neutrons (bottom). Lines are given a full width of 0.12°, and some strong peaks are labelled, in the conventional cell of S10, by the reflection that adds the most at their top.

### Polymorph S10

DFT's static cell, in P1, has a = 5.401, b = 5.460 and c = 26.908 Å, with α = 89.7°, β = 89.9° and γ = 60.4°. The thermal strain comes from the learned potential's phonons in twelve strained cells. To first order it is the elastic compliance times Σ E·γ/V, where E is a mode's energy with its zero-point part, γ its Grüneisen tensor and V the volume. At 300 K that gives 0.22%, 0.54% and 0.96% along a, b and c. The cell then has a = 5.413, b = 5.489 and c = 27.166 Å, with α = 90.1°, β = 89.9° and γ = 60.5°, which is 1.8% larger in volume. The fractional coordinates are left as DFT's.

#### Thermal motion

An atom of mass m has U = Σ E·e·e*/(m·ω²), averaged over the mesh's wave vectors and summed over the branches, where E is a mode's energy with its zero-point part and e the atom's part of its eigenvector. These come from the learned potential's harmonic phonons, on a mesh of 12×12×4. A finite mesh misses a little of the longest waves' motion. At 300 K the distinct sites have the following, in Å², with B = 8π²U for the mean.

| Element and Wyckoff letter | x | y | z | Least U | Middle | Greatest | Mean U | B |
| --- | --- | --- | --- | --- | --- | --- | --- | --- |
| O a | 0.6662 | 0.5941 | 0.0397 | 0.0078 | 0.0085 | 0.0106 | 0.0090 | 0.71 |
| O a | 0.9916 | 0.9454 | 0.4466 | 0.0079 | 0.0085 | 0.0105 | 0.0090 | 0.71 |
| O a | 0.6665 | 0.5933 | 0.5400 | 0.0078 | 0.0085 | 0.0106 | 0.0090 | 0.71 |
| O a | 0.9912 | 0.9462 | 0.9463 | 0.0079 | 0.0085 | 0.0105 | 0.0090 | 0.71 |
| F a | 0.3703 | 0.5244 | 0.1843 | 0.0079 | 0.0149 | 0.0211 | 0.0146 | 1.16 |
| F a | 0.3531 | 0.0303 | 0.7199 | 0.0065 | 0.0220 | 0.0296 | 0.0193 | 1.53 |
| F a | 0.3707 | 0.5259 | 0.6845 | 0.0079 | 0.0149 | 0.0211 | 0.0146 | 1.16 |
| F a | 0.0938 | 0.6918 | 0.8579 | 0.0067 | 0.0208 | 0.0285 | 0.0187 | 1.47 |
| F a | 0.6192 | 0.5112 | 0.2744 | 0.0064 | 0.0178 | 0.0333 | 0.0192 | 1.52 |
| F a | 0.0118 | 0.8521 | 0.1089 | 0.0075 | 0.0210 | 0.0268 | 0.0184 | 1.46 |
| F a | 0.9735 | 0.3229 | 0.6466 | 0.0081 | 0.0190 | 0.0286 | 0.0186 | 1.47 |
| F a | 0.5910 | 0.6873 | 0.8756 | 0.0075 | 0.0211 | 0.0268 | 0.0184 | 1.46 |
| F a | 0.1196 | 0.5145 | 0.2665 | 0.0065 | 0.0220 | 0.0296 | 0.0193 | 1.53 |
| F a | 0.3504 | 0.0300 | 0.2199 | 0.0065 | 0.0220 | 0.0296 | 0.0193 | 1.53 |
| F a | 0.0915 | 0.6916 | 0.3583 | 0.0067 | 0.0208 | 0.0285 | 0.0187 | 1.47 |
| F a | 0.9733 | 0.3212 | 0.1463 | 0.0081 | 0.0190 | 0.0286 | 0.0186 | 1.47 |
| F a | 0.5168 | 0.8525 | 0.6283 | 0.0067 | 0.0208 | 0.0285 | 0.0187 | 1.47 |
| F a | 0.3253 | 0.1983 | 0.9199 | 0.0093 | 0.0126 | 0.0238 | 0.0152 | 1.20 |
| F a | 0.5896 | 0.6857 | 0.3754 | 0.0075 | 0.0211 | 0.0268 | 0.0184 | 1.46 |
| F a | 0.8560 | 0.0213 | 0.7094 | 0.0064 | 0.0178 | 0.0333 | 0.0192 | 1.52 |
| F a | 0.8549 | 0.0185 | 0.2089 | 0.0064 | 0.0178 | 0.0333 | 0.0192 | 1.52 |
| F a | 0.6265 | 0.0148 | 0.8006 | 0.0079 | 0.0149 | 0.0211 | 0.0146 | 1.16 |
| F a | 0.1175 | 0.5151 | 0.7663 | 0.0065 | 0.0220 | 0.0296 | 0.0193 | 1.53 |
| F a | 0.3262 | 0.1960 | 0.4202 | 0.0093 | 0.0126 | 0.0238 | 0.0152 | 1.20 |
| F a | 0.6159 | 0.5148 | 0.7749 | 0.0064 | 0.0178 | 0.0333 | 0.0192 | 1.52 |
| F a | 0.6271 | 0.0127 | 0.3004 | 0.0079 | 0.0149 | 0.0211 | 0.0146 | 1.16 |
| F a | 0.0274 | 0.2181 | 0.3395 | 0.0081 | 0.0190 | 0.0286 | 0.0186 | 1.47 |
| F a | 0.2528 | 0.3405 | 0.0658 | 0.0093 | 0.0125 | 0.0239 | 0.0152 | 1.20 |
| F a | 0.0270 | 0.2194 | 0.8393 | 0.0081 | 0.0190 | 0.0286 | 0.0186 | 1.47 |
| F a | 0.0109 | 0.8538 | 0.6093 | 0.0075 | 0.0210 | 0.0268 | 0.0184 | 1.46 |
| F a | 0.2525 | 0.3415 | 0.5660 | 0.0093 | 0.0125 | 0.0239 | 0.0152 | 1.20 |
| F a | 0.5175 | 0.8515 | 0.1284 | 0.0067 | 0.0208 | 0.0285 | 0.0187 | 1.47 |
| Fe a | 0.1996 | 0.9439 | 0.3895 | 0.0071 | 0.0078 | 0.0089 | 0.0079 | 0.62 |
| Fe a | 0.8743 | 0.5960 | 0.0964 | 0.0071 | 0.0077 | 0.0090 | 0.0079 | 0.62 |
| Fe a | 0.2000 | 0.9451 | 0.8893 | 0.0071 | 0.0078 | 0.0089 | 0.0079 | 0.62 |
| Fe a | 0.8743 | 0.5971 | 0.5967 | 0.0071 | 0.0077 | 0.0090 | 0.0079 | 0.62 |
| Fe a | 0.8415 | 0.6159 | 0.3175 | 0.0062 | 0.0067 | 0.0081 | 0.0070 | 0.55 |
| Fe a | 0.5023 | 0.2701 | 0.7425 | 0.0062 | 0.0064 | 0.0078 | 0.0068 | 0.54 |
| Fe a | 0.8412 | 0.6176 | 0.8175 | 0.0062 | 0.0067 | 0.0081 | 0.0070 | 0.55 |
| Fe a | 0.1875 | 0.9223 | 0.1677 | 0.0061 | 0.0067 | 0.0081 | 0.0070 | 0.55 |
| Fe a | 0.5025 | 0.2682 | 0.2423 | 0.0062 | 0.0064 | 0.0078 | 0.0068 | 0.54 |
| Fe a | 0.1875 | 0.9239 | 0.6679 | 0.0061 | 0.0067 | 0.0081 | 0.0070 | 0.55 |
| Pd a | 0.3137 | 0.7696 | 0.9961 | 0.0057 | 0.0063 | 0.0102 | 0.0074 | 0.58 |
| Pd a | 0.8133 | 0.2691 | 0.4933 | 0.0055 | 0.0063 | 0.0100 | 0.0073 | 0.58 |
| Pd a | 0.8130 | 0.2699 | 0.9930 | 0.0055 | 0.0063 | 0.0100 | 0.0073 | 0.58 |
| Pd a | 0.3140 | 0.7689 | 0.4965 | 0.0057 | 0.0063 | 0.0102 | 0.0074 | 0.58 |
| Pd a | 0.8133 | 0.7703 | 0.9897 | 0.0057 | 0.0063 | 0.0102 | 0.0074 | 0.58 |
| Pd a | 0.3053 | 0.2692 | 0.4931 | 0.0056 | 0.0059 | 0.0097 | 0.0070 | 0.56 |
| Pd a | 0.8136 | 0.7696 | 0.4900 | 0.0057 | 0.0063 | 0.0102 | 0.0074 | 0.58 |
| Pd a | 0.3049 | 0.2700 | 0.9929 | 0.0056 | 0.0059 | 0.0097 | 0.0070 | 0.56 |

| T (K) | Mean U of O | Mean U of F | Mean U of Fe | Mean U of Pd |
| --- | --- | --- | --- | --- |
| 0 | 0.0029 | 0.0046 | 0.0017 | 0.0013 |
| 100 | 0.0043 | 0.0074 | 0.0029 | 0.0027 |
| 200 | 0.0065 | 0.0123 | 0.0051 | 0.0050 |
| 300 | 0.0090 | 0.0177 | 0.0073 | 0.0073 |
| 400 | 0.0115 | 0.0232 | 0.0096 | 0.0096 |
| 600 | 0.0168 | 0.0344 | 0.0143 | 0.0144 |
| 900 | 0.0249 | 0.0514 | 0.0213 | 0.0215 |

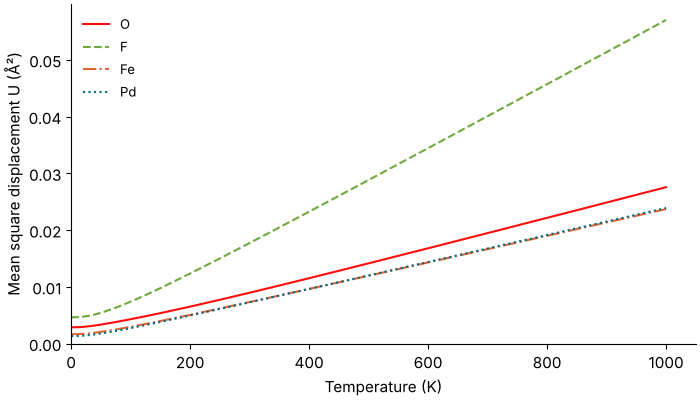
The harmonic mean square displacement along one direction in S10, averaged over directions and over each element's atoms. What remains at 0 K is zero-point motion.

#### The strongest X-ray line, worked through

For 0 0 2, d = 13.5828 Å, so 2θ = 6.50° and sin θ/λ = 0.0368 per Å. Each element's sum is over its atoms in the calculated cell of 50, and holds their phases and thermal factors.

| Element | f (electrons) | Sum, real part | Imaginary part |
| --- | --- | --- | --- |
| O | 7.89 | 3.316 | −0.287 |
| F | 8.90 | −9.481 | 0.897 |
| Fe | 25.61 | −3.276 | 0.315 |
| Pd | 45.58 | 7.958 | −0.694 |

Adding f times each sum gives |F| = 221.3 electrons. The line's strength is |F|² times the number of equivalent reflections, 2, times the Lorentz and polarisation factor (1 + cos²2θ)/(sin²θ·cos θ) = 618.9. Neutrons have the same form without the factor 1 + cos²2θ.

#### Lines

From 2θ = 3.1° to 70°, 216 distinct reflections reach 1% of the strongest for X-rays or for neutrons. These are the 150 strongest. Reflections that overlap are listed apart.

| h k l | d (Å) | 2θ (°) | Equivalents | X-ray F (electrons) | X-ray strength (strongest = 100) | Neutron F (fm) | Neutron strength (strongest = 100) |
| --- | --- | --- | --- | --- | --- | --- | --- |
| 0 0 2 | 13.5828 | 6.50 | 2 | 221.3 | 100.0 | 18.4 | 23.9 |
| 0 0 4 | 6.7914 | 13.03 | 2 | 253.9 | 32.4 | 1.0 | 0.0 |
| 0 1 0 | 4.7798 | 18.55 | 2 | 57.7 | 0.8 | 27.0 | 6.4 |
| 1 0 0 | 4.7137 | 18.81 | 2 | 65.7 | 1.0 | 30.1 | 7.8 |
| 1 1 0 | 4.7074 | 18.84 | 2 | 64.6 | 1.0 | 29.5 | 7.4 |
| 0 0 6 | 4.5276 | 19.59 | 2 | 294.2 | 18.9 | 23.9 | 4.5 |
| 0 1 2 | 4.5050 | 19.69 | 2 | 50.9 | 0.6 | 25.8 | 5.2 |
| 1 0 2 | 4.4566 | 19.91 | 2 | 44.3 | 0.4 | 20.5 | 3.2 |
| 1 1 −2 | 4.4480 | 19.95 | 2 | 43.7 | 0.4 | 20.3 | 3.2 |
| 0 1 −4 | 3.9136 | 22.70 | 2 | 264.5 | 11.2 | 129.7 | 100.0 |
| 1 1 4 | 3.8687 | 22.97 | 2 | 235.2 | 8.7 | 116.1 | 78.3 |
| 1 0 −4 | 3.8678 | 22.98 | 2 | 236.1 | 8.7 | 116.3 | 78.6 |
| 0 0 8 | 3.3957 | 26.22 | 2 | 323.8 | 12.5 | 44.5 | 8.9 |
| 0 1 −6 | 3.2914 | 27.07 | 2 | 111.8 | 1.4 | 38.0 | 6.1 |
| 1 0 6 | 3.2694 | 27.25 | 2 | 69.8 | 0.5 | 40.6 | 6.9 |
| 1 1 −6 | 3.2634 | 27.31 | 2 | 68.8 | 0.5 | 39.6 | 6.6 |
| 1 1 6 | 3.2631 | 27.31 | 2 | 168.8 | 3.1 | 73.4 | 22.4 |
| 1 0 −6 | 3.2612 | 27.33 | 2 | 167.8 | 3.1 | 73.1 | 22.3 |
| 1 0 8 | 2.7585 | 32.43 | 2 | 140.6 | 1.5 | 56.4 | 9.6 |
| 1 1 −8 | 2.7541 | 32.48 | 2 | 141.8 | 1.5 | 56.7 | 9.7 |
| 1 1 8 | 2.7538 | 32.49 | 2 | 99.6 | 0.7 | 47.1 | 6.7 |
| 1 0 −8 | 2.7519 | 32.51 | 2 | 96.0 | 0.7 | 46.3 | 6.4 |
| 1 −1 0 | 2.7479 | 32.56 | 2 | 167.8 | 2.1 | 74.0 | 16.4 |
| 1 2 0 | 2.7442 | 32.60 | 2 | 164.4 | 2.0 | 71.6 | 15.3 |
| 0 0 10 | 2.7166 | 32.95 | 2 | 312.5 | 7.1 | 42.0 | 5.2 |
| 1 −1 2 | 2.6949 | 33.22 | 2 | 72.5 | 0.4 | 42.7 | 5.3 |
| 1 2 −2 | 2.6907 | 33.27 | 2 | 71.4 | 0.4 | 42.6 | 5.2 |
| 2 1 2 | 2.6552 | 33.73 | 2 | 81.4 | 0.5 | 46.0 | 5.9 |
| 2 1 −2 | 2.6538 | 33.75 | 2 | 82.8 | 0.5 | 47.4 | 6.3 |
| 2 1 −4 | 2.5131 | 35.70 | 2 | 65.2 | 0.3 | 37.2 | 3.5 |
| 0 1 −10 | 2.3644 | 38.03 | 2 | 93.4 | 0.5 | 82.4 | 15.3 |
| 2 0 0 | 2.3568 | 38.15 | 2 | 283.1 | 4.2 | 25.9 | 1.5 |
| 1 0 10 | 2.3562 | 38.16 | 2 | 106.2 | 0.6 | 46.3 | 4.8 |
| 0 2 −2 | 2.3548 | 38.19 | 2 | 363.1 | 7.0 | 124.0 | 34.4 |
| 2 2 0 | 2.3537 | 38.21 | 2 | 282.2 | 4.2 | 25.3 | 1.4 |
| 1 1 −10 | 2.3530 | 38.22 | 2 | 101.4 | 0.5 | 43.5 | 4.2 |
| 1 1 10 | 2.3528 | 38.22 | 2 | 34.3 | 0.1 | 48.3 | 5.2 |
| 0 2 2 | 2.3527 | 38.22 | 2 | 249.7 | 3.3 | 27.4 | 1.7 |
| 1 0 −10 | 2.3511 | 38.25 | 2 | 27.9 | 0.0 | 42.3 | 4.0 |
| −1 1 6 | 2.3460 | 38.34 | 2 | 76.9 | 0.3 | 67.9 | 10.2 |
| 1 2 6 | 2.3452 | 38.35 | 2 | 71.4 | 0.3 | 62.9 | 8.8 |
| 2 1 6 | 2.3246 | 38.70 | 2 | 53.7 | 0.1 | 58.3 | 7.4 |
| 2 0 2 | 2.3231 | 38.73 | 2 | 258.2 | 3.4 | 28.1 | 1.7 |
| 2 1 −6 | 2.3218 | 38.75 | 2 | 59.7 | 0.2 | 63.9 | 8.9 |
| 2 0 −2 | 2.3212 | 38.76 | 2 | 361.5 | 6.7 | 101.3 | 22.3 |
| 2 2 −2 | 2.3192 | 38.80 | 2 | 258.9 | 3.4 | 27.4 | 1.6 |
| 2 2 2 | 2.3191 | 38.80 | 2 | 366.4 | 6.8 | 106.6 | 24.7 |
| 0 0 12 | 2.2638 | 39.79 | 2 | 318.8 | 4.9 | 40.8 | 3.5 |
| 0 2 −4 | 2.2562 | 39.93 | 2 | 174.9 | 1.5 | 45.3 | 4.2 |
| 0 2 4 | 2.2525 | 39.99 | 2 | 380.2 | 6.9 | 64.5 | 8.6 |
| 2 0 4 | 2.2283 | 40.45 | 2 | 241.4 | 2.7 | 75.1 | 11.4 |
| 2 0 −4 | 2.2248 | 40.51 | 2 | 274.8 | 3.5 | 37.5 | 2.8 |
| 2 2 −4 | 2.2240 | 40.53 | 2 | 237.0 | 2.6 | 71.5 | 10.3 |
| 2 2 4 | 2.2239 | 40.53 | 2 | 273.3 | 3.5 | 38.6 | 3.0 |
| −1 1 8 | 2.1330 | 42.34 | 2 | 68.3 | 0.2 | 47.7 | 4.2 |
| 1 2 8 | 2.1327 | 42.35 | 2 | 62.1 | 0.2 | 43.6 | 3.5 |
| 0 2 6 | 2.1112 | 42.80 | 2 | 247.6 | 2.5 | 67.4 | 8.3 |
| 2 0 6 | 2.0927 | 43.20 | 2 | 339.0 | 4.6 | 78.9 | 11.2 |
| 2 2 −6 | 2.0884 | 43.29 | 2 | 341.8 | 4.7 | 80.6 | 11.6 |
| 0 1 −12 | 2.0480 | 44.19 | 2 | 134.2 | 0.7 | 111.6 | 21.5 |
| 1 0 12 | 2.0427 | 44.31 | 2 | 75.3 | 0.2 | 73.0 | 9.1 |
| 1 1 −12 | 2.0402 | 44.36 | 2 | 72.6 | 0.2 | 70.8 | 8.6 |
| 0 2 −8 | 1.9568 | 46.36 | 2 | 414.6 | 5.9 | 140.2 | 31.2 |
| 0 2 8 | 1.9519 | 46.49 | 2 | 241.2 | 2.0 | 55.6 | 4.9 |
| 2 0 8 | 1.9385 | 46.83 | 2 | 282.6 | 2.7 | 54.9 | 4.7 |
| 2 2 −8 | 1.9345 | 46.93 | 2 | 283.3 | 2.7 | 56.6 | 5.0 |
| 2 2 8 | 1.9344 | 46.93 | 2 | 135.7 | 0.6 | 118.3 | 21.7 |
| 2 0 −8 | 1.9339 | 46.95 | 2 | 125.9 | 0.5 | 117.5 | 21.4 |
| 1 −2 0 | 1.8036 | 50.56 | 2 | 65.9 | 0.1 | 48.4 | 3.2 |
| 1 3 0 | 1.8019 | 50.62 | 2 | 68.1 | 0.1 | 50.5 | 3.5 |
| 0 2 −10 | 1.7967 | 50.77 | 2 | 71.6 | 0.1 | 62.9 | 5.4 |
| 0 1 14 | 1.7962 | 50.79 | 2 | 101.0 | 0.3 | 90.2 | 11.1 |
| 2 2 10 | 1.7788 | 51.32 | 2 | 422.2 | 4.8 | 178.7 | 42.7 |
| 2 −1 2 | 1.7781 | 51.34 | 2 | 80.5 | 0.2 | 64.0 | 5.5 |
| 2 0 −10 | 1.7780 | 51.35 | 2 | 425.2 | 4.9 | 180.2 | 43.4 |
| 2 3 −2 | 1.7750 | 51.44 | 2 | 82.8 | 0.2 | 66.6 | 5.9 |
| 1 −1 12 | 1.7498 | 52.24 | 2 | 54.9 | 0.1 | 52.7 | 3.6 |
| 1 2 −12 | 1.7476 | 52.31 | 2 | 56.1 | 0.1 | 53.4 | 3.7 |
| 1 −2 4 | 1.7445 | 52.41 | 2 | 194.3 | 1.0 | 130.9 | 22.1 |
| 1 3 −4 | 1.7425 | 52.47 | 2 | 191.2 | 0.9 | 127.2 | 20.9 |
| −1 2 4 | 1.7419 | 52.49 | 2 | 54.9 | 0.1 | 56.7 | 4.1 |
| 1 3 4 | 1.7408 | 52.53 | 2 | 55.4 | 0.1 | 57.1 | 4.2 |
| 2 1 12 | 1.7377 | 52.63 | 2 | 125.2 | 0.4 | 98.7 | 12.5 |
| 2 1 −12 | 1.7353 | 52.71 | 2 | 124.3 | 0.4 | 97.6 | 12.2 |
| −2 1 4 | 1.7322 | 52.81 | 2 | 201.4 | 1.0 | 137.3 | 24.0 |
| 2 3 4 | 1.7305 | 52.86 | 2 | 196.3 | 1.0 | 132.5 | 22.4 |
| 3 2 4 | 1.7155 | 53.36 | 2 | 178.6 | 0.8 | 113.2 | 16.1 |
| 3 1 −4 | 1.7153 | 53.37 | 2 | 178.3 | 0.8 | 112.7 | 15.9 |
| 0 0 16 | 1.6978 | 53.96 | 2 | 249.8 | 1.5 | 53.5 | 3.5 |
| 1 −2 6 | 1.6773 | 54.68 | 2 | 115.0 | 0.3 | 80.2 | 7.8 |
| 1 3 −6 | 1.6753 | 54.75 | 2 | 112.9 | 0.3 | 79.2 | 7.6 |
| 2 −1 6 | 1.6686 | 54.99 | 2 | 67.9 | 0.1 | 59.0 | 4.2 |
| 2 3 −6 | 1.6653 | 55.10 | 2 | 68.1 | 0.1 | 58.9 | 4.1 |
| −2 1 6 | 1.6653 | 55.11 | 2 | 117.8 | 0.3 | 86.9 | 9.0 |
| 2 3 6 | 1.6641 | 55.15 | 2 | 114.6 | 0.3 | 83.6 | 8.3 |
| 3 2 6 | 1.6511 | 55.62 | 2 | 121.9 | 0.3 | 89.3 | 9.4 |
| 3 1 −6 | 1.6504 | 55.64 | 2 | 123.3 | 0.3 | 90.2 | 9.5 |
| 0 2 −12 | 1.6457 | 55.82 | 2 | 245.9 | 1.4 | 65.9 | 5.1 |
| 0 2 12 | 1.6413 | 55.98 | 2 | 308.3 | 2.1 | 114.5 | 15.2 |
| 2 0 12 | 1.6347 | 56.23 | 2 | 236.9 | 1.2 | 65.6 | 5.0 |
| 2 2 −12 | 1.6317 | 56.34 | 2 | 237.3 | 1.2 | 66.4 | 5.1 |
| 2 2 12 | 1.6315 | 56.35 | 2 | 297.4 | 1.9 | 105.3 | 12.7 |
| 2 0 −12 | 1.6306 | 56.38 | 2 | 294.9 | 1.9 | 104.4 | 12.5 |
| 1 0 16 | 1.5987 | 57.61 | 2 | 89.8 | 0.2 | 59.4 | 3.9 |
| 1 1 −16 | 1.5972 | 57.67 | 2 | 92.7 | 0.2 | 60.5 | 4.1 |
| 1 0 −16 | 1.5961 | 57.71 | 2 | 47.7 | 0.0 | 54.1 | 3.2 |
| 0 3 0 | 1.5933 | 57.83 | 2 | 176.5 | 0.6 | 121.6 | 16.3 |
| −1 2 8 | 1.5909 | 57.92 | 2 | 128.2 | 0.3 | 92.8 | 9.5 |
| 1 3 8 | 1.5903 | 57.94 | 2 | 131.6 | 0.4 | 97.6 | 10.5 |
| 2 −1 8 | 1.5874 | 58.06 | 2 | 134.1 | 0.4 | 99.1 | 10.8 |
| 1 −1 14 | 1.5873 | 58.06 | 2 | 210.8 | 0.9 | 126.4 | 17.5 |
| 1 2 −14 | 1.5855 | 58.13 | 2 | 208.0 | 0.9 | 124.0 | 16.8 |
| 2 3 −8 | 1.5842 | 58.19 | 2 | 138.7 | 0.4 | 104.4 | 11.9 |
| −2 1 8 | 1.5835 | 58.21 | 2 | 65.9 | 0.1 | 53.4 | 3.1 |
| 1 2 14 | 1.5832 | 58.23 | 2 | 114.9 | 0.3 | 77.4 | 6.5 |
| 2 3 8 | 1.5828 | 58.24 | 2 | 67.8 | 0.1 | 54.1 | 3.2 |
| −1 1 14 | 1.5828 | 58.24 | 2 | 113.2 | 0.3 | 76.8 | 6.4 |
| 2 1 14 | 1.5781 | 58.44 | 2 | 183.8 | 0.7 | 121.2 | 16.0 |
| 2 1 −14 | 1.5760 | 58.52 | 2 | 183.1 | 0.7 | 120.1 | 15.6 |
| 3 1 8 | 1.5733 | 58.63 | 2 | 136.1 | 0.4 | 78.1 | 6.6 |
| 3 0 0 | 1.5712 | 58.71 | 2 | 120.6 | 0.3 | 54.6 | 3.2 |
| 3 2 −8 | 1.5708 | 58.73 | 2 | 136.1 | 0.4 | 78.2 | 6.6 |
| 3 3 0 | 1.5691 | 58.80 | 2 | 121.1 | 0.3 | 55.2 | 3.3 |
| 3 0 2 | 1.5613 | 59.13 | 2 | 72.6 | 0.1 | 55.4 | 3.3 |
| 3 3 −2 | 1.5588 | 59.23 | 2 | 72.2 | 0.1 | 55.1 | 3.2 |
| 0 0 18 | 1.5092 | 61.38 | 2 | 267.1 | 1.3 | 84.0 | 7.1 |
| 0 2 −14 | 1.5083 | 61.42 | 2 | 249.4 | 1.1 | 72.3 | 5.3 |
| 0 2 14 | 1.5044 | 61.60 | 2 | 248.4 | 1.1 | 65.1 | 4.2 |
| −1 2 10 | 1.5006 | 61.77 | 2 | 142.5 | 0.4 | 82.2 | 6.8 |
| 1 3 10 | 1.5002 | 61.79 | 2 | 146.0 | 0.4 | 86.0 | 7.4 |
| 2 −1 10 | 1.4984 | 61.87 | 2 | 160.6 | 0.5 | 114.7 | 13.1 |
| 2 3 −10 | 1.4955 | 62.01 | 2 | 164.0 | 0.5 | 119.6 | 14.2 |
| 1 −1 16 | 1.4463 | 64.36 | 2 | 60.1 | 0.1 | 62.6 | 3.7 |
| 1 2 −16 | 1.4449 | 64.43 | 2 | 53.1 | 0.0 | 59.1 | 3.3 |
| 0 1 −18 | 1.4403 | 64.67 | 2 | 148.1 | 0.4 | 109.0 | 11.1 |
| 1 1 18 | 1.4371 | 64.82 | 2 | 206.9 | 0.7 | 134.3 | 16.8 |
| 1 0 −18 | 1.4363 | 64.87 | 2 | 208.7 | 0.7 | 136.9 | 17.4 |
| 0 2 −16 | 1.3858 | 67.54 | 2 | 264.2 | 1.0 | 108.9 | 10.4 |
| 2 −2 0 | 1.3740 | 68.20 | 2 | 127.0 | 0.2 | 62.0 | 3.3 |
| 2 −2 2 | 1.3674 | 68.57 | 2 | 268.9 | 1.0 | 92.1 | 7.3 |
| −2 2 2 | 1.3666 | 68.62 | 2 | 260.2 | 1.0 | 100.2 | 8.6 |
| 2 4 −2 | 1.3654 | 68.69 | 2 | 266.9 | 1.0 | 89.8 | 6.9 |
| 2 4 2 | 1.3649 | 68.71 | 2 | 258.0 | 0.9 | 98.3 | 8.3 |
| 4 2 0 | 1.3533 | 69.39 | 2 | 361.1 | 1.8 | 209.9 | 37.4 |
| 2 −2 4 | 1.3475 | 69.73 | 2 | 244.0 | 0.8 | 73.5 | 4.5 |
| 4 2 2 | 1.3469 | 69.77 | 2 | 245.4 | 0.8 | 113.1 | 10.8 |
| 4 2 −2 | 1.3465 | 69.79 | 2 | 248.3 | 0.8 | 117.7 | 11.7 |
| −2 2 4 | 1.3459 | 69.83 | 2 | 265.5 | 1.0 | 93.6 | 7.4 |
| 2 4 −4 | 1.3453 | 69.86 | 2 | 242.7 | 0.8 | 72.2 | 4.4 |
| 2 4 4 | 1.3445 | 69.91 | 2 | 266.0 | 1.0 | 94.3 | 7.5 |

### Limits

Texture, absorption, anomalous scattering and diffuse scattering are left out. The neutron pattern is the nuclei's alone, with no magnetic lines. No separate long-range electric term is added to the phonons, so the splitting of longitudinal from transverse optical modes is missing at Γ and rough near it. Fluorescence from Fe would raise the background at this wavelength (copper Kα₁).

## Local structure and the atoms' vibrations of polymorph S10

The phonons here are calculated in the learned interatomic potential that was used for the structure search.

Total scattering and X-ray absorption fine structure see distances between atoms, blurred by vibration. Neighbours tend to move together, so the blur is less than their separate motions would give. For two atoms joined by the unit vector d, the mean square relative displacement is σ² = d·U₁·d + d·U₂·d − 2⟨(d·u₁)(d·u₂)⟩, where U is an atom's own mean square displacement and the last term is summed over all the phonons with their phases.

### Polymorph S10

The phonons are the learned potential's, from a supercell of 3100 atoms and a mesh of 12×12×4 wave vectors. Distances are those of its static structure, with no thermal expansion.

#### Near contacts

Each row is a set of contacts that symmetry makes equal, in the first shell of its two elements. Two elements are listed if their shortest distance is within 1.25 times the larger of their nearest-neighbour distances. A shell ends at the widest gap in their distances that begins within 1.35 times the shortest. σ² is in Å². The last column is the share of the two atoms' separate motion at 300 K that their moving together removes.

| Pair | Length (Å) | In the primitive cell | σ² at 20 K | σ² at 100 K | σ² at 200 K | σ² at 300 K | σ² at 450 K | σ² at 600 K | Correlation |
| --- | --- | --- | --- | --- | --- | --- | --- | --- | --- |
| Fe–O | 1.898 | 2 | 0.0024 | 0.0025 | 0.0028 | 0.0032 | 0.0041 | 0.0050 | 79% |
| Pd–O | 1.990 | 2 | 0.0023 | 0.0024 | 0.0025 | 0.0029 | 0.0037 | 0.0046 | 81% |
| Pd–O | 2.015 | 2 | 0.0026 | 0.0027 | 0.0029 | 0.0034 | 0.0044 | 0.0055 | 81% |
| Pd–O | 2.018 | 2 | 0.0023 | 0.0024 | 0.0027 | 0.0032 | 0.0041 | 0.0051 | 79% |
| Fe–F | 1.873 | 2 | 0.0023 | 0.0023 | 0.0025 | 0.0029 | 0.0037 | 0.0046 | 83% |
| Fe–F | 1.888 | 2 | 0.0024 | 0.0024 | 0.0027 | 0.0031 | 0.0039 | 0.0049 | 82% |
| Fe–F | 1.899 | 2 | 0.0024 | 0.0025 | 0.0027 | 0.0032 | 0.0041 | 0.0051 | 77% |
| Fe–F | 1.925 | 2 | 0.0026 | 0.0027 | 0.0030 | 0.0036 | 0.0048 | 0.0060 | 73% |
| Fe–F | 1.926 | 2 | 0.0027 | 0.0027 | 0.0031 | 0.0037 | 0.0048 | 0.0061 | 77% |
| Fe–F | 1.927 | 2 | 0.0026 | 0.0026 | 0.0030 | 0.0036 | 0.0047 | 0.0059 | 73% |
| Fe–F | 1.927 | 2 | 0.0026 | 0.0027 | 0.0030 | 0.0036 | 0.0047 | 0.0060 | 73% |
| Fe–F | 1.931 | 2 | 0.0027 | 0.0028 | 0.0032 | 0.0038 | 0.0050 | 0.0063 | 74% |
| Fe–F | 1.931 | 2 | 0.0026 | 0.0027 | 0.0031 | 0.0037 | 0.0048 | 0.0061 | 72% |
| Fe–F | 1.948 | 2 | 0.0028 | 0.0029 | 0.0033 | 0.0040 | 0.0053 | 0.0067 | 75% |
| Fe–F | 1.954 | 2 | 0.0028 | 0.0029 | 0.0034 | 0.0041 | 0.0055 | 0.0069 | 73% |
| Fe–F | 1.956 | 2 | 0.0028 | 0.0029 | 0.0033 | 0.0040 | 0.0054 | 0.0068 | 75% |
| Fe–F | 1.980 | 2 | 0.0033 | 0.0034 | 0.0039 | 0.0049 | 0.0066 | 0.0085 | 71% |
| Pd–F | 1.992 | 2 | 0.0023 | 0.0024 | 0.0027 | 0.0032 | 0.0041 | 0.0052 | 84% |

Where a shell is narrow, a measurement sees its thermal σ² and the static variance of its lengths added together. By kind, and split at any gap of over 0.2 Å, these are:

| Pair | Contacts in the primitive cell | Mean length (Å) | Static variance (Å²) | Thermal σ² at 20 K (Å²) | At 300 K | Range of lengths (Å) | Range of σ² at 300 K |
| --- | --- | --- | --- | --- | --- | --- | --- |
| Fe–O | 2 | 1.898 | 0.0000 | 0.0024 | 0.0032 | 1.898 to 1.898 | 0.0032 to 0.0032 |
| Pd–O | 6 | 2.008 | 0.0002 | 0.0024 | 0.0032 | 1.990 to 2.018 | 0.0029 to 0.0034 |
| Fe–F | 26 | 1.928 | 0.0008 | 0.0027 | 0.0037 | 1.873 to 1.980 | 0.0029 to 0.0049 |
| Pd–F | 2 | 1.992 | 0.0000 | 0.0023 | 0.0032 | 1.992 to 1.992 | 0.0032 to 0.0032 |

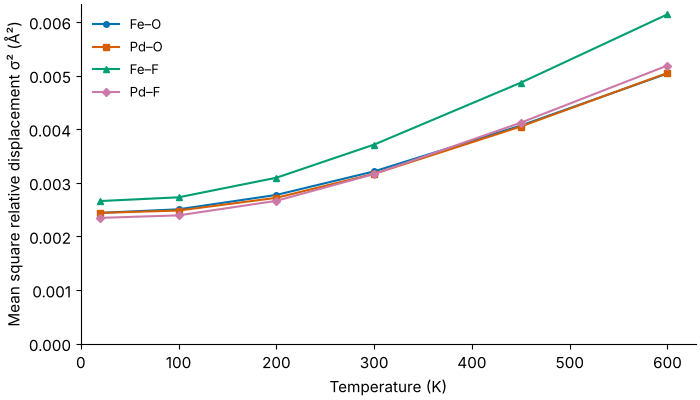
The mean σ² of each kind of near contact in S10. A stiff bond has a small value that rises slowly.

#### Pair distribution

Every pair within 13.5 Å adds a Gaussian of variance σ² at its distance. With ρᵢⱼ(r) the pairs of two elements per Å and per atom, each counted from both of its atoms, ρ the atoms per Å³ and w an element's weight, G(r) = Σ wᵢ·wⱼ·ρᵢⱼ(r)/(⟨w⟩²·r) − 4πr·ρ. Here ρ = 1/14.276. For X-rays w is taken as the atomic number, and for neutrons it is the natural element's scattering length in pymatgen's table. At 300 K, in 1/Å²:

| r (Å) | X-rays | neutrons |
| --- | --- | --- |
| 1.20 | −1.06 | −1.06 |
| 1.30 | −1.14 | −1.14 |
| 1.40 | −1.23 | −1.23 |
| 1.50 | −1.32 | −1.32 |
| 1.60 | −1.41 | −1.41 |
| 1.70 | −1.49 | −1.48 |
| 1.80 | −0.73 | −0.02 |
| 1.90 | 3.52 | 7.28 |
| 2.00 | 3.19 | 4.47 |
| 2.10 | −1.08 | −1.10 |
| 2.20 | −1.93 | −1.93 |
| 2.30 | −2.02 | −2.01 |
| 2.40 | −2.06 | −1.96 |
| 2.50 | −1.73 | −1.36 |
| 2.60 | 1.64 | 0.35 |
| 2.70 | 9.39 | 2.27 |
| 2.80 | 5.60 | 1.24 |
| 2.90 | −0.83 | −0.79 |
| 3.00 | −1.52 | −1.51 |
| 3.10 | −1.24 | −1.53 |
| 3.20 | −1.36 | −1.53 |
| 3.30 | −1.19 | −1.47 |
| 3.40 | −0.89 | −1.39 |
| 3.50 | −0.93 | −1.46 |
| 3.60 | −1.14 | −1.25 |
| 3.70 | 0.18 | 0.59 |
| 3.80 | 1.57 | 2.45 |
| 3.90 | −0.34 | 1.33 |
| 4.00 | −0.98 | 0.75 |
| 4.10 | −0.74 | 0.64 |
| 4.20 | −0.61 | 0.67 |
| 4.30 | −0.58 | 0.79 |
| 4.40 | −0.58 | 0.71 |
| 4.50 | −0.41 | 0.33 |
| 4.60 | 1.51 | 0.17 |
| 4.70 | 3.89 | 0.05 |
| 4.80 | 2.15 | −0.81 |
| 4.90 | −1.04 | −1.68 |
| 5.00 | −1.79 | −1.59 |
| 5.10 | −1.33 | −0.73 |
| 5.20 | −0.33 | 0.42 |
| 5.30 | 1.99 | 1.80 |
| 5.40 | 5.35 | 3.19 |
| 5.50 | 4.99 | 3.15 |
| 5.60 | 1.52 | 2.12 |
| 5.70 | −0.06 | 1.35 |
| 5.80 | −0.57 | 0.14 |
| 5.90 | −1.14 | −0.88 |
| 6.00 | −1.67 | −1.33 |
| 6.10 | −2.12 | −1.48 |
| 6.20 | −2.32 | −1.58 |
| 6.30 | −2.07 | −1.61 |
| 6.40 | −1.71 | −1.40 |
| 6.50 | −1.64 | −0.99 |
| 6.60 | −1.65 | −0.54 |
| 6.70 | −1.25 | −0.06 |
| 6.80 | −0.59 | 0.27 |
| 6.90 | 0.01 | 0.25 |
| 7.00 | 0.98 | 0.17 |
| 7.10 | 3.26 | 0.35 |
| 7.20 | 5.02 | 0.40 |
| 7.30 | 2.97 | −0.28 |
| 7.40 | −0.27 | −0.82 |
| 7.50 | −1.30 | −0.49 |
| 7.60 | −1.31 | −0.09 |
| 7.70 | −1.44 | −0.13 |
| 7.80 | −1.37 | −0.25 |
| 7.90 | −1.41 | −0.44 |
| 8.00 | −0.94 | −0.34 |

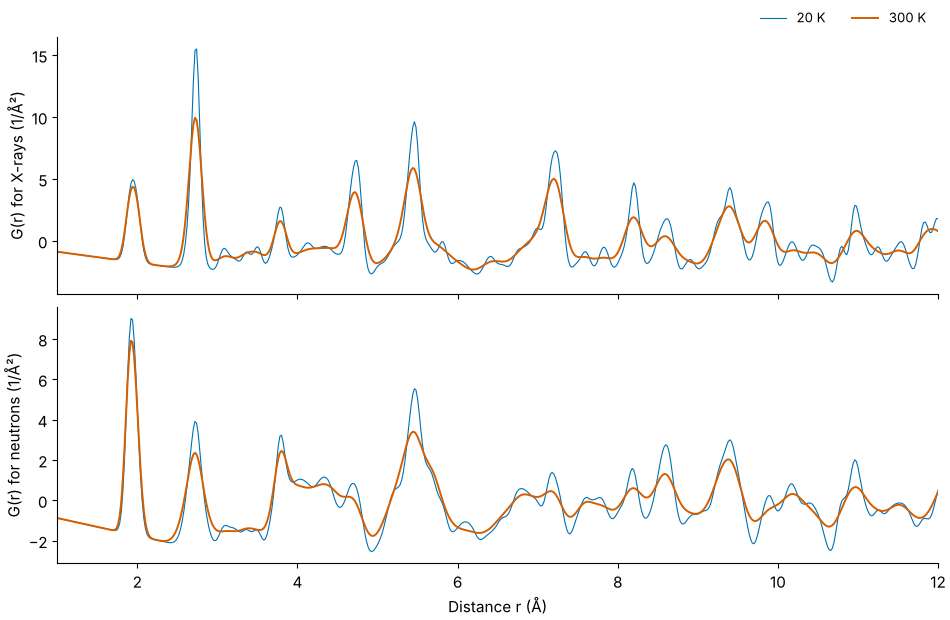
The reduced pair distribution function of S10 at 20 and 300 K, weighted for X-rays and for neutrons. The peaks' widths come from harmonic vibration alone, with no instrument's blur.

#### Kinetic energies and isotopes

An atom's kinetic energy K is half of its share of every mode's energy, and its mean force constant is its mass times its mean square angular frequency. K exceeds the classical 3kT/2 by an amount that, when hot, goes as the force constant over the mass, so among one element's sites the stiffest draws the heavy isotopes most. Modes too soft to count elsewhere are given their classical energy here. For a nominal isotope one unit heavier than the element's mean mass m, whether or not it has one, ln β = (K/kT − 3/2)/(m + 1), to first order in the mass. For the first site below at 300 K that is (56.446/25.852 − 1.5)/(16.00 + 1) = 40.20×10⁻³. Between two phases at equilibrium the difference of their 1000 ln β is the vibrational part of the fractionation, per thousand. In the heaviest elements the nucleus's size matters more.

| Element | Atoms | Nearest neighbour (Å) | K at 20 K (meV) | K at 300 K | K at 600 K | Force constant (N/m) | 1000 ln β at 300 K | At 600 K |
| --- | --- | --- | --- | --- | --- | --- | --- | --- |
| O | 2 | 1.898 | 45.931 | 56.446 | 87.120 | 250 | 40.20 | 10.88 |
| F | 2 | 1.926 | 26.931 | 46.243 | 81.495 | 121 | 14.44 | 3.81 |
| F | 2 | 1.899 | 27.446 | 46.928 | 81.904 | 134 | 15.76 | 4.21 |
| F | 2 | 1.925 | 26.314 | 46.174 | 81.473 | 121 | 14.31 | 3.79 |
| F | 2 | 1.927 | 26.516 | 46.284 | 81.535 | 122 | 14.52 | 3.85 |
| F | 2 | 1.888 | 26.998 | 46.550 | 81.680 | 127 | 15.03 | 3.99 |
| F | 2 | 1.873 | 26.686 | 46.678 | 81.772 | 130 | 15.28 | 4.08 |
| F | 2 | 1.980 | 27.212 | 46.116 | 81.395 | 118 | 14.19 | 3.71 |
| Fe | 2 | 1.873 | 24.417 | 45.019 | 80.829 | 295 | 4.25 | 1.11 |
| Fe | 2 | 1.899 | 25.949 | 45.489 | 81.055 | 315 | 4.57 | 1.19 |
| Fe | 1 | 1.927 | 25.974 | 45.461 | 81.040 | 313 | 4.55 | 1.19 |
| Pd | 2 | 2.015 | 15.496 | 41.460 | 78.938 | 236 | 0.97 | 0.25 |
| Pd | 1 | 1.990 | 16.016 | 41.704 | 79.072 | 259 | 1.05 | 0.27 |
| Pd | 1 | 1.992 | 16.194 | 41.750 | 79.091 | 262 | 1.07 | 0.28 |

### Limits

The motion is harmonic, so the peaks are symmetric. These values have no error bar of their own. The potential has no spins, so magnetic order, its heat capacity and its coupling to the lattice are left out. No separate long-range electric term is added to the phonons, so the splitting of longitudinal from transverse optical modes is missing at Γ and rough near it.

## Molecular dynamics of Fe5Pd4O2F14, polymorph S10

Classical molecular dynamics in a learned interatomic potential, by velocity Verlet with stochastic rescaling of the velocities and of the cell, which sample the constant-temperature, constant-pressure ensemble. It asks whether the structure survives heat, where it melts, and how its atoms move. The nuclei are classical, which overstates the heat capacity and the expansion of light or stiffly bound atoms near room temperature, and understates their motion. The potential has no explicit electrons or spins. The runs last tens of picoseconds in small boxes, so surviving them shows that nothing happens quickly, and says nothing of slow decomposition.

### The box

Relaxed again in the learned potential, the cell has 25 atoms, with a = 5.399, b = 5.475 and c = 13.871 Å, α = 90.6°, β = 90.1° and γ = 119.5°. Its volume is 14.274 Å³ per atom, 3.4% more than in r²SCAN+rVV10. This is the smallest cell with its shortest edges, and all directions below refer to it.

| Atom | Element | x | y | z |
| --- | --- | --- | --- | --- |
| 1 | O | 0.6717 | 0.4012 | 0.9246 |
| 2 | O | 0.0017 | 0.0598 | 0.1037 |
| 3 | F | 0.3670 | 0.4622 | 0.6194 |
| 4 | F | 0.3602 | 0.9527 | 0.5727 |
| 5 | F | 0.0537 | 0.2707 | 0.2812 |
| 6 | F | 0.6361 | 0.4991 | 0.4500 |
| 7 | F | 0.0076 | 0.1784 | 0.7688 |
| 8 | F | 0.9830 | 0.7060 | 0.7190 |
| 9 | F | 0.5565 | 0.2825 | 0.2610 |
| 10 | F | 0.1399 | 0.5051 | 0.4553 |
| 11 | F | 0.5150 | 0.1871 | 0.7469 |
| 12 | F | 0.3243 | 0.8037 | 0.1558 |
| 13 | F | 0.8650 | 0.9635 | 0.5801 |
| 14 | F | 0.6346 | 0.9979 | 0.4098 |
| 15 | F | 0.0067 | 0.7534 | 0.3096 |
| 16 | F | 0.2511 | 0.6579 | 0.8729 |
| 17 | Fe | 0.1812 | 0.0366 | 0.2182 |
| 18 | Fe | 0.8753 | 0.4231 | 0.8105 |
| 19 | Fe | 0.8370 | 0.3777 | 0.3643 |
| 20 | Fe | 0.5083 | 0.7301 | 0.5146 |
| 21 | Fe | 0.1894 | 0.0822 | 0.6647 |
| 22 | Pd | 0.3224 | 0.2308 | 0.0083 |
| 23 | Pd | 0.8205 | 0.7306 | 0.0141 |
| 24 | Pd | 0.8221 | 0.2303 | 0.0200 |
| 25 | Pd | 0.3097 | 0.7306 | 0.0144 |

It was repeated 3×3×1 times, which gives 225 atoms and a box 13.9 Å wide at its narrowest. The time step was 2 fs, set by the lightest atom.

### Heating until it flows

Three independent runs began at 100 K and were heated at 20 K/ps at zero pressure, with the cell free to change size and shape. The first run's table has every element. Each row is a mean over 2 ps. An element's order is the projection of its 20 strongest Bragg amplitudes on those of the crystal at rest, Re Σ F(hkl) F₀(hkl)* / Σ |F₀(hkl)|². Vibration lowers it gently, and melting takes it to 0. Its move is the mean squared shift, in Å², of its atoms' mean positions since two rows before. The order counts as lost from where its mean over the atoms stays under 0.25, which sliding layers or turning groups can bring about too. The box flows from where every element's move stays over 1.5 Å².

| T (K) | Enthalpy (meV/atom) | V (Å³/atom) | O order | F order | Fe order | Pd order | Mean order | O move | F move | Fe move | Pd move |
| --- | --- | --- | --- | --- | --- | --- | --- | --- | --- | --- | --- |
| 120 | 0.0 | 14.344 | 0.99 | 0.97 | 0.99 | 0.99 | 0.98 | 0.00 | 0.00 | 0.00 | 0.00 |
| 160 | 9.7 | 14.327 | 0.99 | 0.96 | 0.99 | 0.99 | 0.97 | 0.00 | 0.00 | 0.00 | 0.00 |
| 200 | 21.5 | 14.463 | 0.99 | 0.95 | 0.99 | 0.99 | 0.97 | 0.00 | 0.00 | 0.00 | 0.00 |
| 240 | 29.0 | 14.489 | 0.99 | 0.96 | 0.99 | 0.99 | 0.97 | 0.00 | 0.01 | 0.00 | 0.00 |
| 280 | 40.2 | 14.605 | 0.99 | 0.95 | 0.98 | 0.98 | 0.96 | 0.00 | 0.00 | 0.00 | 0.00 |
| 320 | 51.2 | 14.557 | 0.98 | 0.93 | 0.98 | 0.98 | 0.95 | 0.00 | 0.01 | 0.00 | 0.00 |
| 360 | 61.6 | 14.598 | 0.99 | 0.92 | 0.98 | 0.98 | 0.95 | 0.00 | 0.00 | 0.00 | 0.00 |
| 400 | 75.3 | 14.615 | 0.98 | 0.90 | 0.97 | 0.97 | 0.93 | 0.00 | 0.00 | 0.00 | 0.00 |
| 440 | 86.2 | 14.634 | 0.98 | 0.91 | 0.98 | 0.97 | 0.94 | 0.00 | 0.00 | 0.00 | 0.00 |
| 480 | 93.2 | 14.714 | 0.98 | 0.90 | 0.97 | 0.97 | 0.93 | 0.00 | 0.01 | 0.00 | 0.00 |
| 520 | 103.8 | 14.655 | 0.98 | 0.88 | 0.97 | 0.97 | 0.92 | 0.00 | 0.00 | 0.00 | 0.00 |
| 560 | 116.1 | 14.663 | 0.97 | 0.84 | 0.96 | 0.96 | 0.89 | 0.00 | 0.02 | 0.00 | 0.00 |
| 600 | 131.7 | 14.755 | 0.96 | 0.81 | 0.95 | 0.95 | 0.87 | 0.00 | 0.04 | 0.01 | 0.00 |
| 640 | 137.5 | 14.843 | 0.97 | 0.78 | 0.95 | 0.95 | 0.86 | 0.00 | 0.03 | 0.00 | 0.00 |
| 680 | 152.8 | 14.810 | 0.97 | 0.75 | 0.95 | 0.95 | 0.84 | 0.00 | 0.04 | 0.01 | 0.00 |
| 720 | 154.9 | 14.755 | 0.96 | 0.79 | 0.95 | 0.94 | 0.86 | 0.00 | 0.03 | 0.00 | 0.00 |
| 760 | 165.6 | 14.734 | 0.97 | 0.80 | 0.95 | 0.95 | 0.87 | 0.00 | 0.05 | 0.01 | 0.00 |
| 800 | 177.3 | 14.801 | 0.96 | 0.81 | 0.95 | 0.95 | 0.88 | 0.00 | 0.01 | 0.00 | 0.00 |
| 840 | 194.4 | 14.768 | 0.97 | 0.79 | 0.94 | 0.95 | 0.86 | 0.00 | 0.01 | 0.00 | 0.00 |
| 880 | 206.8 | 14.842 | 0.95 | 0.73 | 0.94 | 0.93 | 0.82 | 0.00 | 0.04 | 0.01 | 0.00 |
| 920 | 210.6 | 14.908 | 0.95 | 0.74 | 0.93 | 0.93 | 0.83 | 0.01 | 0.02 | 0.00 | 0.00 |
| 960 | 227.3 | 14.906 | 0.95 | 0.70 | 0.92 | 0.92 | 0.80 | 0.00 | 0.02 | 0.01 | 0.00 |
| 1000 | 243.6 | 15.046 | 0.95 | 0.74 | 0.93 | 0.92 | 0.82 | 0.01 | 0.01 | 0.00 | 0.00 |
| 1040 | 252.6 | 15.051 | 0.94 | 0.70 | 0.92 | 0.90 | 0.80 | 0.01 | 0.01 | 0.01 | 0.01 |
| 1080 | 256.2 | 14.993 | 0.94 | 0.72 | 0.92 | 0.92 | 0.81 | 0.01 | 0.02 | 0.00 | 0.01 |
| 1120 | 266.3 | 14.997 | 0.95 | 0.67 | 0.91 | 0.93 | 0.79 | 0.00 | 0.01 | 0.00 | 0.00 |
| 1160 | 278.2 | 14.904 | 0.94 | 0.66 | 0.91 | 0.90 | 0.77 | 0.00 | 0.02 | 0.00 | 0.01 |
| 1200 | 290.4 | 15.014 | 0.92 | 0.62 | 0.89 | 0.88 | 0.74 | 0.01 | 0.02 | 0.01 | 0.01 |
| 1240 | 310.5 | 14.826 | 0.93 | 0.62 | 0.88 | 0.89 | 0.74 | 0.01 | 0.02 | 0.00 | 0.02 |
| 1280 | 313.9 | 14.992 | 0.93 | 0.66 | 0.91 | 0.90 | 0.77 | 0.01 | 0.03 | 0.01 | 0.01 |
| 1320 | 327.9 | 14.900 | 0.93 | 0.64 | 0.89 | 0.88 | 0.75 | 0.01 | 0.02 | 0.01 | 0.02 |
| 1360 | 349.2 | 15.029 | 0.92 | 0.62 | 0.88 | 0.88 | 0.74 | 0.01 | 0.02 | 0.01 | 0.01 |
| 1400 | 354.3 | 14.972 | 0.92 | 0.65 | 0.90 | 0.86 | 0.75 | 0.01 | 0.03 | 0.02 | 0.03 |
| 1440 | 376.3 | 15.148 | 0.91 | 0.60 | 0.86 | 0.83 | 0.72 | 0.01 | 0.03 | 0.02 | 0.02 |
| 1480 | 394.8 | 15.029 | 0.91 | 0.59 | 0.86 | 0.83 | 0.71 | 0.01 | 0.03 | 0.01 | 0.02 |
| 1520 | 406.1 | 14.887 | 0.88 | 0.52 | 0.81 | 0.74 | 0.64 | 0.03 | 0.07 | 0.05 | 0.07 |
| 1560 | 444.7 | 15.080 | 0.78 | 0.40 | 0.66 | 0.61 | 0.51 | 0.15 | 0.61 | 0.23 | 0.41 |
| 1600 | 485.9 | 15.008 | 0.61 | 0.38 | 0.70 | 0.39 | 0.46 | 0.45 | 1.39 | 0.23 | 0.97 |
| 1640 | 526.6 | 14.956 | 0.32 | 0.16 | 0.40 | 0.13 | 0.21 | 1.70 | 3.45 | 0.97 | 6.81 |
| 1680 | 617.1 | 15.474 | 0.15 | 0.04 | 0.11 | 0.08 | 0.07 | 4.65 | 6.70 | 4.05 | 11.04 |
| 1720 | 612.1 | 16.355 | 0.10 | 0.03 | 0.03 | 0.09 | 0.05 | 9.85 | 14.37 | 8.90 | 13.30 |
| 1760 | 621.6 | 16.004 | 0.10 | 0.01 | 0.01 | 0.05 | 0.02 | 7.77 | 15.51 | 8.34 | 14.42 |
| 1800 | 644.9 | 16.380 | 0.08 | 0.01 | 0.02 | 0.08 | 0.03 | 7.46 | 14.83 | 9.07 | 8.93 |
| 1840 | 686.6 | 16.973 | 0.01 | 0.03 | 0.00 | 0.08 | 0.03 | 10.33 | 20.74 | 11.74 | 14.21 |

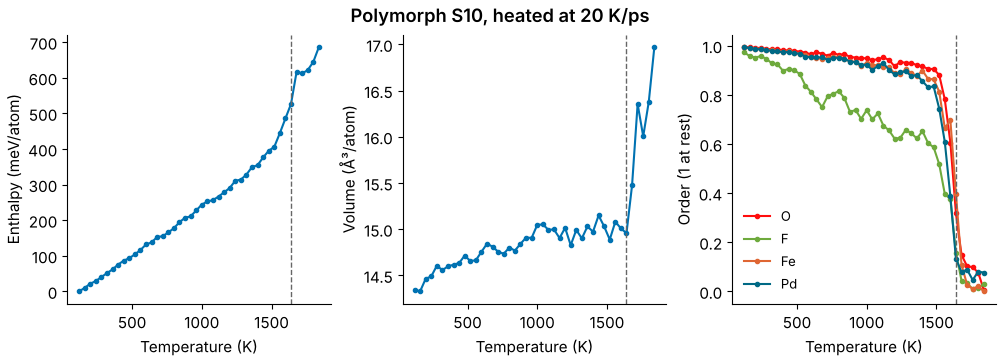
The enthalpy (from the first point), volume and each element's order as polymorph S10 is heated at 20 K/ps in the learned potential. The dashed line, at 1640 K, is where the order's mean over the atoms falls under 0.25 for good.

Heated at 20 K/ps, the crystal lost its order at about 1640 K, and all its atoms flowed from about 1680 K. A perfect crystal with no surface superheats at this rate, so it would melt below where it flowed.

Another run, with the order's mean over the atoms, and the least move among the elements:

| T (K) | Enthalpy (meV/atom) | V (Å³/atom) | Mean order | Move |
| --- | --- | --- | --- | --- |
| 120 | 0.0 | 14.408 | 0.98 | 0.00 |
| 160 | 11.0 | 14.317 | 0.97 | 0.00 |
| 200 | 20.5 | 14.467 | 0.97 | 0.00 |
| 240 | 32.1 | 14.457 | 0.97 | 0.00 |
| 280 | 44.1 | 14.480 | 0.96 | 0.00 |
| 320 | 53.0 | 14.532 | 0.96 | 0.00 |
| 360 | 63.7 | 14.573 | 0.95 | 0.00 |
| 400 | 74.9 | 14.554 | 0.94 | 0.00 |
| 440 | 81.5 | 14.491 | 0.93 | 0.00 |
| 480 | 92.9 | 14.483 | 0.92 | 0.00 |
| 520 | 106.2 | 14.653 | 0.91 | 0.00 |
| 560 | 114.2 | 14.730 | 0.90 | 0.00 |
| 600 | 130.7 | 14.821 | 0.89 | 0.00 |
| 640 | 138.3 | 14.767 | 0.90 | 0.00 |
| 680 | 151.5 | 14.642 | 0.90 | 0.00 |
| 720 | 161.9 | 14.735 | 0.87 | 0.00 |
| 760 | 171.5 | 14.786 | 0.88 | 0.00 |
| 800 | 181.7 | 14.964 | 0.84 | 0.01 |
| 840 | 194.4 | 14.825 | 0.86 | 0.00 |
| 880 | 212.0 | 14.901 | 0.81 | 0.00 |
| 920 | 215.1 | 14.822 | 0.78 | 0.01 |
| 960 | 222.0 | 14.906 | 0.80 | 0.00 |
| 1000 | 231.7 | 14.885 | 0.81 | 0.00 |
| 1040 | 248.3 | 14.990 | 0.81 | 0.00 |
| 1080 | 258.4 | 14.852 | 0.80 | 0.00 |
| 1120 | 270.7 | 14.768 | 0.80 | 0.00 |
| 1160 | 271.6 | 14.794 | 0.82 | 0.00 |
| 1200 | 305.7 | 14.986 | 0.77 | 0.01 |
| 1240 | 301.7 | 14.968 | 0.75 | 0.01 |
| 1280 | 324.4 | 15.060 | 0.77 | 0.00 |
| 1320 | 333.0 | 15.104 | 0.73 | 0.01 |
| 1360 | 338.9 | 14.986 | 0.73 | 0.01 |
| 1400 | 361.9 | 15.082 | 0.73 | 0.01 |
| 1440 | 365.8 | 14.889 | 0.72 | 0.01 |
| 1480 | 383.2 | 15.111 | 0.70 | 0.00 |
| 1520 | 398.6 | 15.082 | 0.68 | 0.02 |
| 1560 | 449.0 | 15.011 | 0.57 | 0.12 |
| 1600 | 483.0 | 14.741 | 0.42 | 0.33 |
| 1640 | 541.8 | 14.844 | 0.24 | 0.84 |
| 1680 | 589.6 | 15.439 | 0.06 | 3.94 |
| 1720 | 625.4 | 16.499 | 0.01 | 5.27 |
| 1760 | 634.2 | 16.489 | 0.01 | 5.55 |
| 1800 | 658.2 | 15.820 | 0.03 | 7.49 |
| 1840 | 684.8 | 16.366 | 0.01 | 6.68 |

Another run, with the order's mean over the atoms, and the least move among the elements:

| T (K) | Enthalpy (meV/atom) | V (Å³/atom) | Mean order | Move |
| --- | --- | --- | --- | --- |
| 120 | 0.0 | 14.400 | 0.98 | 0.00 |
| 160 | 9.7 | 14.477 | 0.98 | 0.00 |
| 200 | 22.1 | 14.376 | 0.97 | 0.00 |
| 240 | 31.8 | 14.472 | 0.97 | 0.00 |
| 280 | 40.6 | 14.556 | 0.96 | 0.00 |
| 320 | 46.8 | 14.446 | 0.95 | 0.00 |
| 360 | 60.6 | 14.501 | 0.96 | 0.00 |
| 400 | 72.7 | 14.486 | 0.94 | 0.00 |
| 440 | 85.3 | 14.704 | 0.92 | 0.00 |
| 480 | 96.2 | 14.590 | 0.93 | 0.00 |
| 520 | 103.6 | 14.665 | 0.90 | 0.00 |
| 560 | 113.4 | 14.783 | 0.88 | 0.00 |
| 600 | 124.7 | 14.897 | 0.86 | 0.00 |
| 640 | 136.9 | 14.853 | 0.85 | 0.00 |
| 680 | 148.7 | 14.715 | 0.86 | 0.00 |
| 720 | 163.1 | 14.834 | 0.86 | 0.00 |
| 760 | 168.0 | 14.776 | 0.85 | 0.00 |
| 800 | 180.6 | 14.829 | 0.85 | 0.00 |
| 840 | 195.9 | 15.025 | 0.83 | 0.00 |
| 880 | 203.7 | 14.842 | 0.84 | 0.00 |
| 920 | 212.7 | 14.860 | 0.82 | 0.00 |
| 960 | 225.9 | 14.929 | 0.82 | 0.00 |
| 1000 | 244.7 | 14.910 | 0.83 | 0.00 |
| 1040 | 251.6 | 14.883 | 0.78 | 0.00 |
| 1080 | 269.1 | 14.834 | 0.79 | 0.00 |
| 1120 | 273.8 | 14.814 | 0.78 | 0.00 |
| 1160 | 278.9 | 14.984 | 0.79 | 0.00 |
| 1200 | 301.4 | 15.003 | 0.75 | 0.01 |
| 1240 | 307.7 | 15.010 | 0.74 | 0.01 |
| 1280 | 331.0 | 15.065 | 0.72 | 0.02 |
| 1320 | 338.5 | 14.910 | 0.70 | 0.02 |
| 1360 | 360.8 | 14.937 | 0.69 | 0.02 |
| 1400 | 369.9 | 15.076 | 0.69 | 0.02 |
| 1440 | 405.0 | 15.052 | 0.66 | 0.03 |
| 1480 | 395.0 | 14.980 | 0.63 | 0.04 |
| 1520 | 425.6 | 15.091 | 0.56 | 0.05 |
| 1560 | 432.7 | 15.189 | 0.56 | 0.06 |
| 1600 | 487.6 | 15.161 | 0.44 | 0.34 |
| 1640 | 521.7 | 14.702 | 0.20 | 1.12 |
| 1680 | 577.3 | 15.228 | 0.07 | 3.65 |
| 1720 | 603.8 | 15.612 | 0.05 | 5.36 |
| 1760 | 630.8 | 15.926 | 0.02 | 7.58 |
| 1800 | 643.3 | 15.814 | 0.01 | 7.12 |
| 1840 | 674.8 | 15.933 | 0.01 | 9.62 |

Read in the same way, the runs give:

| Run | Order lost (K) | Flows (K) |
| --- | --- | --- |
| 1 | 1640 | 1680 |
| 2 | 1640 | 1680 |
| 3 | 1640 | 1680 |

Over 3 independent heating runs the order was lost at 1640 ± 20 K. That error is the runs' scatter, and leaves out the potential's own. It is the standard error of the mean, or half the step between rows if that is larger.

### The crystal beside its own melt

A second copy of the box was melted, and cooled to 1160 K. That melt and the crystal were each followed there for 8 ps at zero pressure. The enthalpy is from the crystal at rest. Errors are from five blocks, and are doubled, since blocks so short are correlated.

|  | Enthalpy (meV/atom) | V (Å³/atom) |
| --- | --- | --- |
| Crystal | 318.4 ± 5.9 | 15.059 ± 0.091 |
| Melt | 423.6 ± 7.9 | 15.364 ± 0.096 |

So the heat of melting at that temperature is 423.6 − 318.4 = 105 ± 10 meV per atom, and the volume changes by 15.364/15.059 − 1 = 2%. A melt that is thick at that temperature may not have had time to settle, which those errors leave out.

A surface takes away the barrier to melting, so such a melt was stacked on a slab of the crystal 28.3 Å thick, cut across the c axis where that leaves the least dipole. That gave 675 atoms, 43.9 Å long, with two interfaces of 237 Å². Copies settled for 4 ps at each temperature and then ran for 40 ps at zero pressure. Melting takes up heat and freezing gives it out, so the enthalpy shows which side grows. The table has it in meV per atom, from the mean of each run's first three values.

| Time (ps) | 940 K | 1060 K | 1180 K | 1290 K | 1410 K | 1530 K |
| --- | --- | --- | --- | --- | --- | --- |
| 1 | 5.6 | 4.4 | 6.5 | 3.6 | -3.0 | 6.2 |
| 3 | -1.2 | 1.8 | 2.5 | -3.3 | 2.9 | -4.4 |
| 5 | -4.3 | -6.3 | -8.9 | -0.3 | 0.1 | -1.7 |
| 7 | -6.7 | -16.3 | -11.5 | 12.7 | 19.9 | -14.1 |
| 9 | -8.6 | -9.2 | -6.3 | -0.8 | 38.1 | -3.3 |
| 11 | -8.9 | -15.1 | -10.4 | -7.8 | 29.0 | 2.1 |
| 13 | -13.8 | -11.3 | -6.5 | 10.4 | 34.9 | -6.3 |
| 15 | -8.8 | -22.4 | -15.8 | 16.9 | 46.6 | 0.1 |
| 17 | -11.9 | -28.9 | -6.8 | 23.8 | 47.2 | -3.0 |
| 19 | -18.2 | -29.0 | -3.7 | 17.3 | 48.4 | -13.3 |
| 21 | -12.2 | -29.7 | -7.2 | 18.1 | 43.1 | -12.1 |
| 23 | -13.7 | -13.0 | -9.7 | 12.5 | 42.7 | -6.5 |
| 25 | -15.7 | -29.5 | -9.1 | 20.0 | 29.5 | -6.2 |
| 27 | -20.0 | -26.9 | -22.1 | 26.7 | 43.8 | -14.3 |
| 29 | -17.1 | -28.6 | -20.2 | 17.2 | 38.2 | -8.7 |
| 31 | -12.8 | -34.5 | -14.3 | 20.4 | 38.9 | -0.2 |
| 33 | -10.5 | -35.0 | -14.9 | 18.8 | 42.5 | -0.7 |
| 35 | -15.0 | -30.5 | -22.3 | 10.6 | 40.8 | -7.6 |
| 37 | -18.4 | -41.9 | -11.8 | 23.1 | 29.1 | -9.7 |
| 39 | -13.3 | -29.9 | -18.3 | 14.9 | 30.2 | -7.1 |

The mean of the last three values, over the heat of melting of 105 meV per atom, is the run's rise, which is about the share of the box that melted between those times. It misses what melted sooner, so it can be small in a hot run whose slab has gone. Its error is from the scatter between successive values, taken 1.6 times since they are correlated. The table also gives the share of each element's atoms in the slab that ended within 1.5 Å of where they began, and the share of the melt's atoms within 0.7 Å of the crystal's lattice, carried on beyond its faces, at the start and at the end. A run melts if its rise is over 6% and over twice its error. If instead no element kept 30% of its places, its slab counts as gone, by melting while it settled, provided that a colder run melted. Otherwise it has only left its places, as sliding would do too. It grows if half the melt ends on the lattice, or if the enthalpy fell by 6% and the share on the lattice rose by 10 points, since a cold melt also gives out heat by relaxing.

| T (K) | Rise (%) | O kept (%) | F kept (%) | Fe kept (%) | Pd kept (%) | Melt on the lattice (%) | Verdict |
| --- | --- | --- | --- | --- | --- | --- | --- |
| 940 | -15 ± 3 | 100 | 88 | 89 | 100 | 4 to 8 | steady |
| 1060 | -32 ± 7 | 72 | 80 | 88 | 64 | 2 to 9 | steady |
| 1180 | -17 ± 6 | 100 | 67 | 83 | 92 | 5 to 5 | steady |
| 1290 | 15 ± 8 | 0 | 4 | 4 | 1 | 6 to 4 | melts |
| 1410 | 32 ± 8 | 0 | 0 | 0 | 0 | 5 to 6 | melts |
| 1530 | -8 ± 6 | 3 | 1 | 1 | 0 | 2 to 3 | slab gone |

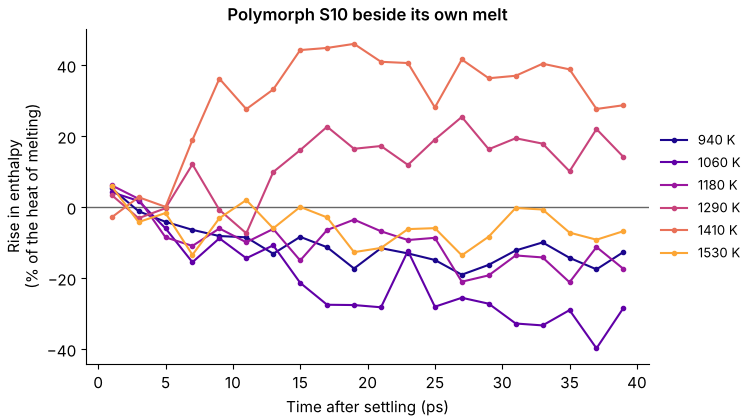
The enthalpy of a box of polymorph S10 and its melt against time, at 6 temperatures, from each run's start and as a share of the heat of melting. A rising line is melting, and a falling one is growth or a relaxing melt. A level line is a slab that neither melts nor grows, or one that has already gone. At 1530 K the slab had gone, but any rise from the run's start to its end is too small or too uncertain to show by itself that it melted.

Beside its own melt it melted from 1290 K, and at 1180 K did not clearly melt in 40 ps. It was never seen to grow, so the melting point may be well below 1290 K, and below runs in which the slab stood. A complex crystal grows far more slowly than it melts, and a slab this thin can melt a little below the bulk. This is melting to a liquid of the same composition, and a real sample may first split into other compounds, which takes longer than any of these runs.

### Runs at fixed temperatures

Independent runs began from the crystal at rest. Each settled for 10 ps and was measured for 20 ps at zero pressure, and then ran for 20 ps in its mean cell with a weak thermostat, so that the vibrations are undisturbed. The temperatures were chosen from the runs above. The enthalpy is measured from the crystal at rest, and errors are from five blocks.

| T set (K) | T found (K) | Enthalpy (meV/atom) | V (Å³/atom) | a (Å) | b (Å) | c (Å) | α (°) | β (°) | γ (°) |
| --- | --- | --- | --- | --- | --- | --- | --- | --- | --- |
| 300 | 299 | 78.5 ± 0.7 | 14.552 ± 0.014 | 5.404 ± 0.007 | 5.518 ± 0.006 | 14.009 ± 0.019 | 91.25 ± 0.12 | 89.94 ± 0.17 | 119.41 ± 0.08 |
| 525 | 525 | 139.6 ± 0.9 | 14.769 ± 0.018 | 5.385 ± 0.005 | 5.540 ± 0.015 | 14.155 ± 0.016 | 91.71 ± 0.17 | 89.75 ± 0.26 | 118.95 ± 0.16 |
| 750 | 742 | 198.0 ± 1.7 | 14.806 ± 0.034 | 5.408 ± 0.003 | 5.553 ± 0.009 | 14.146 ± 0.019 | 91.68 ± 0.30 | 90.29 ± 0.23 | 119.29 ± 0.12 |
| 950 | 967 | 260.6 ± 2.9 | 14.895 ± 0.026 | 5.415 ± 0.006 | 5.548 ± 0.015 | 14.185 ± 0.017 | 92.37 ± 0.19 | 89.96 ± 0.22 | 118.97 ± 0.12 |
| 1175 | 1164 | 320.5 ± 4.0 | 14.955 ± 0.020 | 5.414 ± 0.010 | 5.537 ± 0.009 | 14.217 ± 0.030 | 91.85 ± 0.13 | 90.35 ± 0.20 | 118.56 ± 0.22 |

A run that is still changing shows a drift. These are successive tenths of each measured stretch, as the enthalpy in meV per atom and V in Å³ per atom.

| Tenth | 300 K | 525 K | 750 K | 950 K | 1175 K |
| --- | --- | --- | --- | --- | --- |
| 1 | 78.9, 14.481 | 141.2, 14.689 | 194.4, 14.656 | 259.8, 14.839 | 312.4, 14.934 |
| 2 | 79.4, 14.674 | 133.8, 14.768 | 197.3, 14.814 | 250.1, 14.745 | 312.5, 14.909 |
| 3 | 79.7, 14.574 | 137.3, 14.852 | 202.3, 14.940 | 262.8, 14.883 | 296.9, 14.987 |
| 4 | 79.6, 14.537 | 139.6, 14.809 | 189.6, 14.834 | 264.4, 14.921 | 325.3, 14.995 |
| 5 | 78.1, 14.593 | 142.5, 14.796 | 193.7, 14.849 | 252.3, 14.887 | 328.9, 14.951 |
| 6 | 73.5, 14.501 | 142.8, 14.771 | 203.5, 14.786 | 253.5, 14.955 | 317.8, 14.907 |
| 7 | 78.2, 14.511 | 138.9, 14.745 | 209.1, 14.875 | 269.4, 14.917 | 332.9, 14.955 |
| 8 | 80.5, 14.643 | 140.9, 14.774 | 199.8, 14.862 | 267.7, 14.918 | 333.3, 14.883 |
| 9 | 78.3, 14.537 | 137.9, 14.745 | 198.7, 14.780 | 268.3, 14.953 | 321.6, 15.008 |
| 10 | 78.8, 14.466 | 141.1, 14.739 | 191.8, 14.665 | 257.4, 14.929 | 323.4, 15.021 |

Straight lines were put through the runs at 300, 525, 750 and 950 K. They take the two coldest runs, and further ones for as long as the framework stands, no element diffuses and the relaxed frame stays within 3 meV per atom of the coldest's (below). A line's slope is Σ (T − T̄) y / Σ (T − T̄)², where T is the temperature found and Σ (T − T̄)² = 246657 K². With y = ln V, the volume's expansion is 8.055/246657 = 33 ± 8 × 10⁻⁶/K. The same for a, b and c gives 5 ± 5, 8 ± 4 and 17 ± 7 × 10⁻⁶/K. With y the enthalpy in meV, the heat capacity is 67150/246657 = 0.2722 meV/K per atom, or 3.16 ± 0.05 k. The errors are from the blocks' errors, or from the points' scatter about the line where that is larger. These are means over that range with classical nuclei, and a classical harmonic crystal has exactly 3 k.

### Whether it survives

The last frame of each run was relaxed at 0 K, cell and all. A crystal that only vibrated returns to its starting energy, one that gathered defects ends above it, and an end below it is a lower structure or distortion that this box can hold. The framework counts as standing if the order's mean over the atoms is over 0.2 and some element's is over 0.3.

| T (K) | O order | F order | Fe order | Pd order | Mean order | Relaxed energy (meV/atom) | Relaxed V (Å³/atom) | Atoms off their sites |
| --- | --- | --- | --- | --- | --- | --- | --- | --- |
| 300 | 0.99 | 0.93 | 0.98 | 0.98 | 0.95 | 0.0 | 14.282 | 0 |
| 525 | 0.98 | 0.84 | 0.96 | 0.96 | 0.90 | 0.0 | 14.276 | 0 |
| 750 | 0.97 | 0.80 | 0.95 | 0.95 | 0.86 | 1.2 | 14.445 | 0 |
| 950 | 0.95 | 0.71 | 0.92 | 0.92 | 0.81 | 0.0 | 14.271 | 0 |
| 1175 | 0.93 | 0.66 | 0.91 | 0.88 | 0.77 | 5.4 | 14.323 | 2 F |

The framework stood for 50 ps at 300, 525, 750, 950 and 1175 K. Relaxed at 0 K, the last frame from 300, 525 and 950 K returned to the starting structure. That from 1175 K ended 5.4 meV per atom above the starting structure, with 2 atoms more than 0.7 Å from any starting site of their element, and 750 K gave a higher state too. No element's own diffusion was resolved while the framework stood.

### Thermal motion

The atoms' paths were followed over the last 40 ps of each run.

The mean squared displacement of O, in Å²:

| Time (ps) | 300 K | 525 K | 750 K | 950 K | 1175 K |
| --- | --- | --- | --- | --- | --- |
| 0.05 | 0.021 | 0.041 | 0.058 | 0.077 | 0.107 |
| 0.10 | 0.039 | 0.067 | 0.096 | 0.122 | 0.161 |
| 0.15 | 0.043 | 0.073 | 0.112 | 0.145 | 0.199 |
| 0.25 | 0.057 | 0.093 | 0.139 | 0.181 | 0.248 |
| 0.45 | 0.039 | 0.077 | 0.114 | 0.154 | 0.213 |
| 0.75 | 0.041 | 0.071 | 0.105 | 0.137 | 0.184 |
| 1.35 | 0.042 | 0.071 | 0.106 | 0.139 | 0.194 |
| 2.30 | 0.046 | 0.076 | 0.117 | 0.149 | 0.204 |
| 4.00 | 0.042 | 0.073 | 0.110 | 0.138 | 0.197 |
| 6.00 | 0.048 | 0.073 | 0.112 | 0.145 | 0.193 |
| 8.00 | 0.042 | 0.073 | 0.111 | 0.139 | 0.197 |
| 10.00 | 0.044 | 0.074 | 0.107 | 0.148 | 0.189 |
| 12.00 | 0.048 | 0.070 | 0.111 | 0.150 | 0.194 |
| 14.00 | 0.043 | 0.074 | 0.114 | 0.149 | 0.202 |
| 16.00 | 0.039 | 0.075 | 0.119 | 0.149 | 0.220 |

The mean squared displacement of F, in Å²:

| Time (ps) | 300 K | 525 K | 750 K | 950 K | 1175 K |
| --- | --- | --- | --- | --- | --- |
| 0.05 | 0.056 | 0.099 | 0.137 | 0.182 | 0.222 |
| 0.10 | 0.109 | 0.194 | 0.267 | 0.354 | 0.435 |
| 0.15 | 0.121 | 0.219 | 0.305 | 0.406 | 0.506 |
| 0.25 | 0.127 | 0.239 | 0.333 | 0.444 | 0.554 |
| 0.45 | 0.107 | 0.229 | 0.304 | 0.407 | 0.493 |
| 0.75 | 0.106 | 0.217 | 0.290 | 0.380 | 0.465 |
| 1.35 | 0.111 | 0.222 | 0.302 | 0.398 | 0.495 |
| 2.30 | 0.117 | 0.227 | 0.310 | 0.392 | 0.496 |
| 4.00 | 0.106 | 0.224 | 0.301 | 0.382 | 0.526 |
| 6.00 | 0.109 | 0.228 | 0.298 | 0.398 | 0.528 |
| 8.00 | 0.111 | 0.220 | 0.305 | 0.386 | 0.556 |
| 10.00 | 0.105 | 0.226 | 0.288 | 0.388 | 0.593 |
| 12.00 | 0.115 | 0.228 | 0.308 | 0.409 | 0.579 |
| 14.00 | 0.110 | 0.222 | 0.294 | 0.401 | 0.631 |
| 16.00 | 0.119 | 0.209 | 0.306 | 0.414 | 0.651 |

The mean squared displacement of Fe, in Å²:

| Time (ps) | 300 K | 525 K | 750 K | 950 K | 1175 K |
| --- | --- | --- | --- | --- | --- |
| 0.05 | 0.020 | 0.034 | 0.048 | 0.064 | 0.079 |
| 0.10 | 0.032 | 0.056 | 0.081 | 0.110 | 0.142 |
| 0.15 | 0.041 | 0.069 | 0.101 | 0.135 | 0.177 |
| 0.25 | 0.045 | 0.076 | 0.113 | 0.151 | 0.201 |
| 0.45 | 0.029 | 0.054 | 0.080 | 0.112 | 0.156 |
| 0.75 | 0.034 | 0.058 | 0.086 | 0.119 | 0.156 |
| 1.35 | 0.034 | 0.057 | 0.087 | 0.119 | 0.159 |
| 2.30 | 0.036 | 0.060 | 0.094 | 0.122 | 0.161 |
| 4.00 | 0.034 | 0.060 | 0.089 | 0.114 | 0.163 |
| 6.00 | 0.035 | 0.060 | 0.088 | 0.122 | 0.159 |
| 8.00 | 0.033 | 0.059 | 0.088 | 0.115 | 0.162 |
| 10.00 | 0.033 | 0.059 | 0.087 | 0.116 | 0.165 |
| 12.00 | 0.035 | 0.064 | 0.086 | 0.115 | 0.166 |
| 14.00 | 0.033 | 0.057 | 0.094 | 0.122 | 0.172 |
| 16.00 | 0.035 | 0.058 | 0.084 | 0.128 | 0.171 |

The mean squared displacement of Pd, in Å²:

| Time (ps) | 300 K | 525 K | 750 K | 950 K | 1175 K |
| --- | --- | --- | --- | --- | --- |
| 0.05 | 0.015 | 0.025 | 0.036 | 0.047 | 0.057 |
| 0.10 | 0.037 | 0.062 | 0.092 | 0.120 | 0.152 |
| 0.15 | 0.048 | 0.080 | 0.122 | 0.161 | 0.215 |
| 0.25 | 0.047 | 0.077 | 0.124 | 0.172 | 0.252 |
| 0.45 | 0.041 | 0.071 | 0.110 | 0.151 | 0.232 |
| 0.75 | 0.039 | 0.064 | 0.097 | 0.127 | 0.187 |
| 1.35 | 0.038 | 0.061 | 0.096 | 0.128 | 0.204 |
| 2.30 | 0.040 | 0.065 | 0.107 | 0.138 | 0.218 |
| 4.00 | 0.038 | 0.061 | 0.097 | 0.130 | 0.214 |
| 6.00 | 0.040 | 0.065 | 0.100 | 0.137 | 0.209 |
| 8.00 | 0.039 | 0.061 | 0.097 | 0.128 | 0.212 |
| 10.00 | 0.039 | 0.062 | 0.096 | 0.136 | 0.218 |
| 12.00 | 0.040 | 0.061 | 0.105 | 0.140 | 0.217 |
| 14.00 | 0.036 | 0.065 | 0.101 | 0.139 | 0.194 |
| 16.00 | 0.034 | 0.065 | 0.103 | 0.134 | 0.239 |

U is the variance of an atom's position along one direction, for the atoms that kept to one site, with their mean position over each picosecond within 1 Å of it, and B = 8π²U is the thermal factor that diffraction would measure. Their errors are from the scatter among copies of one site, and from how far the run was off its temperature, and are doubled, since the copies don't move independently. The counts and the furthest move compare an atom's mean position in the last picosecond with that in the first, so they leave out vibration and fast turning. D is a sixth of the slope of the mean squared displacement, between a tenth and four tenths of the run. It is resolved if it's over three times its error, from resampling the atoms, and ten atoms went beyond 2 Å, or if it's over twice its error and five went beyond 6 Å. The element then diffuses if two went beyond 6 Å, and otherwise D is an upper limit. Short of that, it changes place if any atom went beyond 2 Å, and strays if over a quarter of its atoms didn't keep to one site. Otherwise it vibrates, off its site if half its atoms ended over 0.5 Å from any.

| T (K) | Element | Atoms | Kept one site | Median from a site (Å) | U (Å²) | B (Å²) | Over 2 Å | Over 6 Å | Furthest (Å) | D (cm²/s) | Verdict |
| --- | --- | --- | --- | --- | --- | --- | --- | --- | --- | --- | --- |
| 300 | O | 18 | 18 | 0.05 | 0.0071 ± 0.0002 | 0.56 ± 0.02 | 0 | 0 | 0.1 | not resolved | vibrates |
| 300 | F | 126 | 126 | 0.10 | 0.0184 ± 0.0002 | 1.45 ± 0.02 | 0 | 0 | 0.2 | not resolved | vibrates |
| 300 | Fe | 45 | 45 | 0.04 | 0.0056 ± 0.0001 | 0.45 ± 0.01 | 0 | 0 | 0.1 | not resolved | vibrates |
| 300 | Pd | 36 | 36 | 0.05 | 0.0063 ± 0.0002 | 0.50 ± 0.01 | 0 | 0 | 0.1 | not resolved | vibrates |
| 525 | O | 18 | 18 | 0.08 | 0.0122 ± 0.0003 | 0.97 ± 0.03 | 0 | 0 | 0.1 | not resolved | vibrates |
| 525 | F | 126 | 126 | 0.25 | 0.0375 ± 0.0003 | 2.96 ± 0.03 | 0 | 0 | 0.3 | not resolved | vibrates |
| 525 | Fe | 45 | 45 | 0.07 | 0.0099 ± 0.0001 | 0.78 ± 0.01 | 0 | 0 | 0.1 | not resolved | vibrates |
| 525 | Pd | 36 | 36 | 0.08 | 0.0105 ± 0.0002 | 0.83 ± 0.02 | 0 | 0 | 0.1 | not resolved | vibrates |
| 750 | O | 18 | 18 | 0.11 | 0.0181 ± 0.0005 | 1.43 ± 0.04 | 0 | 0 | 0.1 | not resolved | vibrates |
| 750 | F | 126 | 126 | 0.27 | 0.0506 ± 0.0012 | 3.99 ± 0.09 | 0 | 0 | 0.4 | not resolved | vibrates |
| 750 | Fe | 45 | 45 | 0.08 | 0.0148 ± 0.0004 | 1.17 ± 0.03 | 0 | 0 | 0.1 | not resolved | vibrates |
| 750 | Pd | 36 | 36 | 0.08 | 0.0165 ± 0.0005 | 1.30 ± 0.04 | 0 | 0 | 0.1 | not resolved | vibrates |
| 950 | O | 18 | 18 | 0.14 | 0.0239 ± 0.0011 | 1.88 ± 0.09 | 0 | 0 | 0.1 | not resolved | vibrates |
| 950 | F | 126 | 126 | 0.38 | 0.0652 ± 0.0024 | 5.15 ± 0.19 | 0 | 0 | 0.4 | not resolved | vibrates |
| 950 | Fe | 45 | 45 | 0.10 | 0.0197 ± 0.0007 | 1.56 ± 0.06 | 0 | 0 | 0.2 | not resolved | vibrates |
| 950 | Pd | 36 | 36 | 0.12 | 0.0225 ± 0.0010 | 1.78 ± 0.08 | 0 | 0 | 0.2 | not resolved | vibrates |
| 1175 | O | 18 | 18 | 0.16 | 0.0339 ± 0.0017 | 2.67 ± 0.14 | 0 | 0 | 0.4 | not resolved | vibrates |
| 1175 | F | 126 | 117 | 0.37 | 0.0804 ± 0.0019 | 6.35 ± 0.15 | 6 | 0 | 2.9 | not resolved | changes place |
| 1175 | Fe | 45 | 45 | 0.12 | 0.0275 ± 0.0010 | 2.17 ± 0.08 | 0 | 0 | 0.6 | not resolved | vibrates |
| 1175 | Pd | 36 | 36 | 0.14 | 0.0357 ± 0.0033 | 2.82 ± 0.26 | 0 | 0 | 0.3 | not resolved | vibrates |

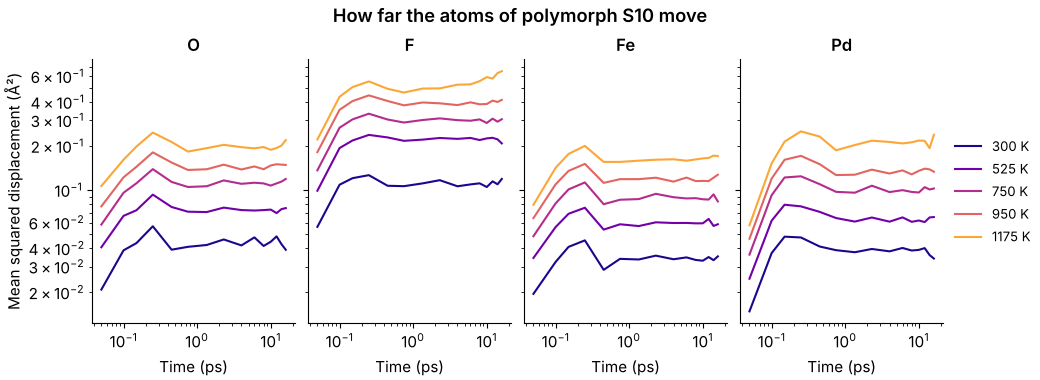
Each element's mean squared displacement against time in polymorph S10, with no defects put in. A level line is bounded motion, such as vibration or a group's turning, and one that keeps rising is hopping, diffusion or the sliding of layers or chains.

### Radial distributions

g(r) is the density of one element's atoms at a distance r from another's, over their mean density. It was gathered in the mean cell in steps of 0.05 Å, and is printed in steps of 0.1 Å from the first that isn't empty.

At 300 K:

| r (Å) | O–O | O–F | O–Fe | O–Pd | F–F | F–Fe | F–Pd | Fe–Fe | Fe–Pd | Pd–Pd |
| --- | --- | --- | --- | --- | --- | --- | --- | --- | --- | --- |
| 1.75 | 0 | 0 | 0.22 | 0 | 0 | 0.21 | 0 | 0 | 0 | 0 |
| 1.85 | 0 | 0 | 7.93 | 0.37 | 0 | 8.82 | 0.04 | 0 | 0 | 0 |
| 1.95 | 0 | 0 | 7.44 | 22.49 | 0 | 15.67 | 1.30 | 0 | 0 | 0 |
| 2.05 | 0 | 0 | 0.41 | 28.34 | 0 | 3.76 | 1.15 | 0 | 0 | 0 |
| 2.15 | 0 | 0 | 0.03 | 2.36 | 0 | 0.27 | 0.08 | 0 | 0 | 0 |
| 2.25 | 0 | 0 | 0 | 0.06 | 0 | 0.01 | 0 | 0 | 0 | 0 |
| 2.35 | 0 | 0.02 | 0 | 0 | 0.06 | 0 | 0 | 0 | 0 | 0 |
| 2.45 | 0 | 0.13 | 0 | 0 | 0.51 | 0 | 0 | 0 | 0 | 0.08 |
| 2.55 | 0 | 0.68 | 0 | 0 | 2.34 | 0 | 0 | 0 | 0 | 2.65 |
| 2.65 | 0 | 1.31 | 0 | 0 | 4.67 | 0 | 0 | 0 | 0 | 15.73 |
| 2.75 | 0 | 1.50 | 0 | 0 | 5.09 | 0 | 0.01 | 0 | 0 | 25.92 |
| 2.85 | 0 | 1.20 | 0 | 0 | 3.28 | 0 | 0.04 | 0 | 0.03 | 11.74 |
| 2.95 | 0 | 0.58 | 0 | 0.06 | 1.58 | 0 | 0.20 | 0 | 0.28 | 1.58 |
| 3.05 | 0 | 0.30 | 0 | 0.52 | 0.71 | 0 | 0.58 | 0 | 0.88 | 0.10 |
| 3.15 | 0 | 0.51 | 0 | 2.12 | 0.53 | 0 | 0.90 | 0 | 1.27 | 0 |
| 3.25 | 0 | 1.31 | 0 | 3.03 | 0.46 | 0 | 0.87 | 0 | 1.41 | 0 |
| 3.35 | 0 | 1.81 | 0 | 3.61 | 0.44 | 0.01 | 0.72 | 0 | 1.41 | 0 |
| 3.45 | 0 | 1.49 | 0 | 4.75 | 0.43 | 0.02 | 0.67 | 0.03 | 1.26 | 0 |
| 3.55 | 0 | 0.80 | 0 | 3.36 | 0.36 | 0.08 | 0.80 | 0.40 | 0.99 | 0 |
| 3.65 | 0 | 0.57 | 0 | 1.27 | 0.39 | 0.26 | 0.86 | 2.34 | 0.45 | 0 |
| 3.75 | 0 | 0.45 | 0 | 0.16 | 0.72 | 0.65 | 0.80 | 8.22 | 0.85 | 0 |
| 3.85 | 1.40 | 0.41 | 0 | 0.02 | 1.53 | 1.26 | 0.69 | 7.05 | 0.86 | 0 |
| 3.95 | 9.67 | 0.33 | 0.01 | 0.04 | 1.37 | 2.09 | 0.53 | 1.33 | 0.27 | 0 |
| 4.05 | 12.49 | 0.29 | 0.06 | 0.39 | 0.93 | 2.74 | 0.56 | 0.04 | 0.24 | 0 |
| 4.15 | 3.21 | 0.36 | 0.37 | 2.02 | 0.88 | 3.07 | 0.66 | 0 | 0.44 | 0 |
| 4.25 | 0.14 | 0.59 | 0.93 | 4.47 | 0.99 | 2.97 | 0.77 | 0 | 0.58 | 0 |
| 4.35 | 0 | 0.82 | 1.09 | 7.06 | 1.14 | 2.68 | 0.76 | 0 | 0.32 | 0.01 |
| 4.45 | 0 | 0.91 | 0.66 | 6.07 | 1.16 | 2.18 | 0.71 | 0 | 0.35 | 0.17 |
| 4.55 | 0 | 0.93 | 0.49 | 2.45 | 1.22 | 1.56 | 0.52 | 0 | 0.77 | 1.61 |
| 4.65 | 0 | 1.03 | 1.05 | 0.31 | 1.18 | 0.97 | 0.50 | 0 | 1.22 | 4.87 |
| 4.75 | 0 | 0.97 | 1.51 | 0.03 | 1.17 | 0.48 | 0.67 | 0 | 1.36 | 6.73 |
| 4.85 | 0 | 0.78 | 1.49 | 0 | 1.04 | 0.20 | 0.87 | 0.04 | 1.21 | 4.56 |
| 4.95 | 0 | 0.51 | 1.58 | 0 | 0.96 | 0.12 | 0.95 | 0.21 | 0.84 | 1.23 |
| 5.05 | 0.08 | 0.34 | 2.05 | 0 | 0.93 | 0.20 | 1.06 | 0.84 | 0.53 | 0.10 |
| 5.15 | 0.49 | 0.38 | 2.42 | 0 | 1.04 | 0.39 | 1.04 | 1.95 | 0.44 | 0.04 |
| 5.25 | 2.03 | 0.63 | 1.68 | 0 | 1.29 | 0.65 | 1.03 | 2.99 | 0.91 | 0.60 |
| 5.35 | 5.45 | 0.87 | 1.22 | 0.02 | 1.47 | 0.87 | 1.05 | 3.86 | 1.39 | 2.76 |
| 5.45 | 8.58 | 1.19 | 0.92 | 0.11 | 1.58 | 1.08 | 0.94 | 4.32 | 1.28 | 5.04 |
| 5.55 | 7.57 | 1.27 | 0.62 | 0.61 | 1.47 | 1.46 | 0.91 | 3.38 | 1.03 | 4.40 |
| 5.65 | 3.64 | 1.30 | 0.58 | 1.64 | 1.23 | 2.21 | 0.91 | 1.33 | 0.85 | 1.44 |
| 5.75 | 0.98 | 1.01 | 0.76 | 2.97 | 1.04 | 2.36 | 0.84 | 0.26 | 0.90 | 0.19 |
| 5.85 | 0.15 | 0.84 | 0.83 | 3.30 | 0.90 | 1.66 | 0.70 | 0.01 | 1.21 | 0.01 |
| 5.95 | 0.01 | 0.76 | 0.52 | 2.52 | 0.86 | 1.14 | 0.78 | 0.01 | 1.25 | 0 |

At 525 K:

| r (Å) | O–O | O–F | O–Fe | O–Pd | F–F | F–Fe | F–Pd | Fe–Fe | Fe–Pd | Pd–Pd |
| --- | --- | --- | --- | --- | --- | --- | --- | --- | --- | --- |
| 1.65 | 0 | 0 | 0 | 0 | 0 | 0.01 | 0 | 0 | 0 | 0 |
| 1.75 | 0 | 0 | 0.98 | 0 | 0 | 0.80 | 0 | 0 | 0 | 0 |
| 1.85 | 0 | 0 | 6.93 | 2.05 | 0 | 9.15 | 0.15 | 0 | 0 | 0 |
| 1.95 | 0 | 0 | 6.91 | 20.63 | 0 | 13.30 | 1.10 | 0 | 0 | 0 |
| 2.05 | 0 | 0 | 1.23 | 23.63 | 0 | 4.72 | 1.08 | 0 | 0 | 0 |
| 2.15 | 0 | 0 | 0.11 | 6.93 | 0 | 0.91 | 0.24 | 0 | 0 | 0 |
| 2.25 | 0 | 0 | 0.01 | 0.62 | 0.03 | 0.12 | 0.03 | 0 | 0 | 0 |
| 2.35 | 0 | 0.02 | 0 | 0.09 | 0.24 | 0.02 | 0 | 0 | 0 | 0.01 |
| 2.45 | 0 | 0.18 | 0 | 0 | 1.09 | 0 | 0 | 0 | 0 | 0.42 |
| 2.55 | 0 | 0.70 | 0 | 0 | 2.60 | 0 | 0 | 0 | 0 | 4.19 |
| 2.65 | 0 | 1.23 | 0 | 0 | 4.00 | 0 | 0 | 0 | 0 | 15.68 |
| 2.75 | 0 | 1.43 | 0 | 0 | 4.23 | 0 | 0.03 | 0 | 0 | 20.81 |
| 2.85 | 0 | 1.21 | 0 | 0.03 | 3.19 | 0 | 0.11 | 0 | 0.04 | 12.65 |
| 2.95 | 0 | 0.71 | 0 | 0.18 | 1.88 | 0 | 0.33 | 0 | 0.18 | 3.85 |
| 3.05 | 0 | 0.57 | 0 | 0.68 | 0.90 | 0 | 0.51 | 0 | 0.53 | 0.69 |
| 3.15 | 0 | 0.73 | 0 | 1.95 | 0.54 | 0 | 0.71 | 0 | 1.23 | 0.07 |
| 3.25 | 0 | 1.22 | 0 | 3.21 | 0.41 | 0 | 0.81 | 0 | 1.68 | 0 |
| 3.35 | 0 | 1.40 | 0 | 3.57 | 0.39 | 0.01 | 0.78 | 0 | 1.43 | 0 |
| 3.45 | 0 | 1.23 | 0 | 3.78 | 0.42 | 0.03 | 0.69 | 0.04 | 1.17 | 0 |
| 3.55 | 0 | 0.87 | 0 | 3.25 | 0.43 | 0.09 | 0.73 | 0.44 | 0.94 | 0 |
| 3.65 | 0 | 0.58 | 0 | 1.70 | 0.53 | 0.23 | 0.73 | 2.39 | 0.76 | 0 |
| 3.75 | 0.07 | 0.46 | 0 | 0.58 | 0.87 | 0.54 | 0.69 | 6.47 | 0.73 | 0 |
| 3.85 | 2.30 | 0.36 | 0.01 | 0.16 | 1.38 | 1.06 | 0.66 | 7.10 | 0.74 | 0 |
| 3.95 | 8.19 | 0.35 | 0 | 0.20 | 1.29 | 1.81 | 0.60 | 2.63 | 0.40 | 0 |
| 4.05 | 10.55 | 0.37 | 0.06 | 0.95 | 0.95 | 2.56 | 0.58 | 0.39 | 0.24 | 0 |
| 4.15 | 4.39 | 0.48 | 0.33 | 2.11 | 0.92 | 2.99 | 0.67 | 0.03 | 0.30 | 0 |
| 4.25 | 1.36 | 0.58 | 0.61 | 4.10 | 0.94 | 3.22 | 0.77 | 0 | 0.41 | 0 |
| 4.35 | 0.21 | 0.75 | 0.95 | 5.68 | 1.07 | 2.88 | 0.76 | 0 | 0.47 | 0.06 |
| 4.45 | 0.03 | 0.84 | 0.83 | 5.29 | 1.14 | 2.43 | 0.70 | 0 | 0.52 | 0.48 |
| 4.55 | 0.02 | 0.80 | 0.67 | 3.29 | 1.28 | 1.66 | 0.61 | 0 | 0.67 | 2.08 |
| 4.65 | 0 | 0.76 | 0.74 | 1.19 | 1.32 | 1.03 | 0.65 | 0 | 0.95 | 4.44 |
| 4.75 | 0 | 0.75 | 0.97 | 0.21 | 1.25 | 0.48 | 0.71 | 0.01 | 1.21 | 5.31 |
| 4.85 | 0 | 0.77 | 1.53 | 0.03 | 1.17 | 0.24 | 0.87 | 0.06 | 1.29 | 4.28 |
| 4.95 | 0.05 | 0.67 | 1.95 | 0.01 | 1.11 | 0.16 | 0.93 | 0.22 | 1.06 | 2.03 |
| 5.05 | 0.32 | 0.70 | 2.25 | 0 | 1.05 | 0.19 | 1.00 | 0.84 | 0.78 | 0.70 |
| 5.15 | 1.31 | 0.75 | 2.36 | 0.01 | 1.06 | 0.36 | 0.98 | 1.82 | 0.64 | 0.38 |
| 5.25 | 2.45 | 0.78 | 1.78 | 0.01 | 1.16 | 0.55 | 0.98 | 2.82 | 0.75 | 1.10 |
| 5.35 | 4.74 | 0.92 | 1.29 | 0.07 | 1.28 | 0.81 | 1.01 | 3.55 | 1.05 | 2.56 |
| 5.45 | 6.40 | 1.01 | 0.71 | 0.30 | 1.28 | 1.06 | 0.92 | 3.91 | 1.18 | 3.80 |
| 5.55 | 6.55 | 1.05 | 0.47 | 0.82 | 1.23 | 1.45 | 0.84 | 3.21 | 1.11 | 3.79 |
| 5.65 | 4.47 | 1.01 | 0.71 | 1.73 | 1.13 | 1.97 | 0.81 | 1.88 | 0.97 | 2.11 |
| 5.75 | 1.96 | 0.96 | 0.90 | 2.50 | 1.02 | 2.22 | 0.82 | 0.76 | 0.98 | 0.82 |
| 5.85 | 0.75 | 0.91 | 1.06 | 2.55 | 1.02 | 1.86 | 0.84 | 0.18 | 1.16 | 0.15 |
| 5.95 | 0.23 | 0.87 | 0.85 | 2.34 | 0.96 | 1.35 | 0.87 | 0.05 | 1.11 | 0.03 |

At 750 K:

| r (Å) | O–O | O–F | O–Fe | O–Pd | F–F | F–Fe | F–Pd | Fe–Fe | Fe–Pd | Pd–Pd |
| --- | --- | --- | --- | --- | --- | --- | --- | --- | --- | --- |
| 1.65 | 0 | 0 | 0.05 | 0 | 0 | 0.02 | 0 | 0 | 0 | 0 |
| 1.75 | 0 | 0 | 1.19 | 0 | 0 | 1.30 | 0 | 0 | 0 | 0 |
| 1.85 | 0 | 0 | 6.42 | 2.69 | 0 | 9.08 | 0.20 | 0 | 0 | 0 |
| 1.95 | 0 | 0 | 6.41 | 19.56 | 0 | 11.42 | 0.96 | 0 | 0 | 0 |
| 2.05 | 0 | 0 | 1.76 | 21.83 | 0 | 5.26 | 0.93 | 0 | 0 | 0 |
| 2.15 | 0 | 0 | 0.30 | 7.87 | 0.01 | 1.48 | 0.35 | 0 | 0 | 0 |
| 2.25 | 0 | 0.01 | 0.01 | 1.52 | 0.09 | 0.32 | 0.09 | 0 | 0 | 0 |
| 2.35 | 0 | 0.09 | 0 | 0.19 | 0.43 | 0.05 | 0.02 | 0 | 0 | 0.03 |
| 2.45 | 0 | 0.25 | 0 | 0.03 | 1.34 | 0.01 | 0 | 0 | 0 | 0.81 |
| 2.55 | 0 | 0.76 | 0 | 0.01 | 2.59 | 0 | 0 | 0 | 0 | 5.51 |
| 2.65 | 0 | 1.13 | 0 | 0.01 | 3.59 | 0 | 0.02 | 0 | 0 | 14.33 |
| 2.75 | 0 | 1.30 | 0 | 0.02 | 3.70 | 0 | 0.06 | 0 | 0 | 18.14 |
| 2.85 | 0 | 1.15 | 0 | 0.02 | 3.03 | 0 | 0.19 | 0 | 0.06 | 12.44 |
| 2.95 | 0 | 0.82 | 0 | 0.27 | 2.04 | 0 | 0.32 | 0 | 0.25 | 5.11 |
| 3.05 | 0 | 0.71 | 0 | 0.93 | 1.15 | 0 | 0.52 | 0 | 0.69 | 1.45 |
| 3.15 | 0 | 0.86 | 0 | 1.99 | 0.70 | 0 | 0.66 | 0 | 1.04 | 0.31 |
| 3.25 | 0 | 1.10 | 0 | 2.85 | 0.49 | 0.01 | 0.73 | 0 | 1.39 | 0.07 |
| 3.35 | 0 | 1.24 | 0 | 3.62 | 0.42 | 0.03 | 0.78 | 0 | 1.46 | 0.02 |
| 3.45 | 0 | 1.11 | 0 | 3.48 | 0.42 | 0.07 | 0.74 | 0.12 | 1.19 | 0.01 |
| 3.55 | 0 | 0.93 | 0 | 2.84 | 0.41 | 0.14 | 0.71 | 0.66 | 1.01 | 0 |
| 3.65 | 0 | 0.62 | 0 | 1.76 | 0.55 | 0.33 | 0.71 | 2.73 | 0.78 | 0 |
| 3.75 | 0.18 | 0.45 | 0 | 0.91 | 0.91 | 0.67 | 0.74 | 5.98 | 0.81 | 0 |
| 3.85 | 2.62 | 0.38 | 0.01 | 0.37 | 1.24 | 1.20 | 0.62 | 6.19 | 0.71 | 0 |
| 3.95 | 7.85 | 0.41 | 0.06 | 0.49 | 1.27 | 1.75 | 0.64 | 2.97 | 0.48 | 0 |
| 4.05 | 8.71 | 0.45 | 0.15 | 1.07 | 1.06 | 2.34 | 0.61 | 0.75 | 0.24 | 0 |
| 4.15 | 5.24 | 0.47 | 0.32 | 2.09 | 0.92 | 2.81 | 0.68 | 0.12 | 0.30 | 0 |
| 4.25 | 1.82 | 0.57 | 0.64 | 3.71 | 0.98 | 2.92 | 0.72 | 0.01 | 0.38 | 0 |
| 4.35 | 0.50 | 0.72 | 0.79 | 5.04 | 1.08 | 2.83 | 0.74 | 0 | 0.49 | 0.15 |
| 4.45 | 0.10 | 0.75 | 0.79 | 4.93 | 1.16 | 2.36 | 0.70 | 0 | 0.63 | 0.70 |
| 4.55 | 0.03 | 0.78 | 0.70 | 3.49 | 1.21 | 1.67 | 0.67 | 0 | 0.77 | 2.20 |
| 4.65 | 0 | 0.78 | 0.68 | 1.56 | 1.24 | 1.08 | 0.69 | 0.01 | 0.96 | 3.87 |
| 4.75 | 0 | 0.77 | 1.04 | 0.49 | 1.21 | 0.65 | 0.74 | 0.03 | 1.08 | 4.86 |
| 4.85 | 0.04 | 0.75 | 1.57 | 0.14 | 1.15 | 0.37 | 0.87 | 0.14 | 1.11 | 3.98 |
| 4.95 | 0.16 | 0.73 | 1.84 | 0.03 | 1.12 | 0.24 | 0.94 | 0.39 | 1.00 | 2.29 |
| 5.05 | 0.52 | 0.76 | 2.37 | 0 | 1.09 | 0.26 | 0.89 | 0.95 | 0.87 | 1.11 |
| 5.15 | 1.50 | 0.80 | 2.14 | 0.01 | 1.13 | 0.40 | 0.94 | 1.74 | 0.74 | 0.64 |
| 5.25 | 2.61 | 0.82 | 1.82 | 0.05 | 1.16 | 0.59 | 0.96 | 2.66 | 0.82 | 1.24 |
| 5.35 | 4.53 | 0.91 | 1.29 | 0.15 | 1.22 | 0.81 | 0.99 | 3.45 | 0.98 | 2.52 |
| 5.45 | 5.63 | 0.98 | 0.79 | 0.38 | 1.23 | 1.07 | 0.90 | 3.50 | 1.03 | 3.42 |
| 5.55 | 5.60 | 0.98 | 0.55 | 0.91 | 1.20 | 1.43 | 0.85 | 3.01 | 1.09 | 3.24 |
| 5.65 | 4.32 | 0.98 | 0.66 | 1.56 | 1.13 | 1.82 | 0.83 | 2.00 | 1.02 | 2.29 |
| 5.75 | 2.61 | 0.92 | 0.90 | 2.20 | 1.04 | 2.02 | 0.86 | 0.98 | 1.06 | 1.07 |
| 5.85 | 1.10 | 0.91 | 1.05 | 2.46 | 1.00 | 1.76 | 0.85 | 0.35 | 1.11 | 0.37 |
| 5.95 | 0.42 | 0.89 | 0.89 | 2.10 | 0.98 | 1.33 | 0.90 | 0.13 | 1.00 | 0.11 |

At 950 K:

| r (Å) | O–O | O–F | O–Fe | O–Pd | F–F | F–Fe | F–Pd | Fe–Fe | Fe–Pd | Pd–Pd |
| --- | --- | --- | --- | --- | --- | --- | --- | --- | --- | --- |
| 1.65 | 0 | 0 | 0 | 0 | 0 | 0.06 | 0 | 0 | 0 | 0 |
| 1.75 | 0 | 0 | 1.42 | 0.03 | 0 | 1.89 | 0.01 | 0 | 0 | 0 |
| 1.85 | 0 | 0 | 5.99 | 3.21 | 0 | 8.73 | 0.23 | 0 | 0 | 0 |
| 1.95 | 0 | 0 | 5.73 | 19.07 | 0 | 9.99 | 0.94 | 0 | 0 | 0 |
| 2.05 | 0 | 0 | 2.32 | 21.25 | 0 | 5.54 | 0.89 | 0 | 0 | 0 |
| 2.15 | 0 | 0 | 0.50 | 7.93 | 0.02 | 1.89 | 0.32 | 0 | 0 | 0 |
| 2.25 | 0 | 0.03 | 0.10 | 1.90 | 0.15 | 0.54 | 0.12 | 0 | 0 | 0 |
| 2.35 | 0 | 0.08 | 0 | 0.41 | 0.64 | 0.19 | 0.04 | 0 | 0 | 0.12 |
| 2.45 | 0 | 0.35 | 0 | 0.07 | 1.55 | 0.05 | 0.02 | 0 | 0 | 1.45 |
| 2.55 | 0 | 0.77 | 0 | 0.04 | 2.41 | 0.02 | 0.02 | 0 | 0 | 6.00 |
| 2.65 | 0 | 1.00 | 0.01 | 0.02 | 3.29 | 0 | 0.05 | 0 | 0 | 13.68 |
| 2.75 | 0 | 1.19 | 0 | 0.03 | 3.39 | 0 | 0.11 | 0 | 0.03 | 15.86 |
| 2.85 | 0 | 1.05 | 0 | 0.12 | 2.80 | 0 | 0.17 | 0 | 0.14 | 12.22 |
| 2.95 | 0 | 0.88 | 0 | 0.55 | 2.08 | 0 | 0.35 | 0 | 0.25 | 6.07 |
| 3.05 | 0 | 0.85 | 0 | 1.06 | 1.35 | 0 | 0.50 | 0 | 0.59 | 2.03 |
| 3.15 | 0 | 0.98 | 0 | 2.23 | 0.84 | 0.01 | 0.64 | 0 | 1.07 | 0.72 |
| 3.25 | 0 | 1.05 | 0 | 2.63 | 0.58 | 0.01 | 0.72 | 0 | 1.25 | 0.17 |
| 3.35 | 0 | 1.16 | 0 | 3.05 | 0.47 | 0.03 | 0.77 | 0.04 | 1.45 | 0.01 |
| 3.45 | 0 | 1.05 | 0 | 2.89 | 0.42 | 0.10 | 0.72 | 0.17 | 1.24 | 0.01 |
| 3.55 | 0 | 0.86 | 0 | 2.93 | 0.47 | 0.22 | 0.70 | 0.94 | 0.89 | 0 |
| 3.65 | 0 | 0.69 | 0 | 1.86 | 0.61 | 0.41 | 0.71 | 3.00 | 0.80 | 0 |
| 3.75 | 0.53 | 0.50 | 0 | 1.07 | 0.89 | 0.80 | 0.67 | 5.32 | 0.79 | 0 |
| 3.85 | 3.05 | 0.36 | 0.03 | 0.68 | 1.21 | 1.20 | 0.66 | 5.34 | 0.70 | 0 |
| 3.95 | 7.46 | 0.40 | 0.06 | 0.54 | 1.21 | 1.72 | 0.61 | 3.32 | 0.51 | 0 |
| 4.05 | 8.00 | 0.46 | 0.17 | 1.22 | 1.09 | 2.24 | 0.66 | 1.08 | 0.32 | 0 |
| 4.15 | 5.02 | 0.50 | 0.29 | 2.24 | 0.97 | 2.67 | 0.68 | 0.32 | 0.23 | 0.01 |
| 4.25 | 2.21 | 0.64 | 0.57 | 3.77 | 1.01 | 2.81 | 0.72 | 0.07 | 0.32 | 0.02 |
| 4.35 | 0.68 | 0.70 | 0.65 | 4.67 | 1.02 | 2.60 | 0.71 | 0.01 | 0.50 | 0.32 |
| 4.45 | 0.18 | 0.72 | 0.77 | 4.46 | 1.14 | 2.20 | 0.69 | 0.01 | 0.58 | 0.98 |
| 4.55 | 0.02 | 0.71 | 0.64 | 3.25 | 1.20 | 1.71 | 0.71 | 0 | 0.82 | 2.22 |
| 4.65 | 0.02 | 0.74 | 0.74 | 1.87 | 1.19 | 1.21 | 0.77 | 0.01 | 0.91 | 3.37 |
| 4.75 | 0.03 | 0.73 | 0.97 | 0.73 | 1.18 | 0.77 | 0.80 | 0.08 | 1.07 | 4.14 |
| 4.85 | 0.06 | 0.75 | 1.45 | 0.27 | 1.16 | 0.50 | 0.82 | 0.16 | 1.07 | 3.95 |
| 4.95 | 0.33 | 0.82 | 2.00 | 0.08 | 1.14 | 0.35 | 0.87 | 0.47 | 0.97 | 2.46 |
| 5.05 | 0.77 | 0.78 | 2.38 | 0.04 | 1.12 | 0.33 | 0.94 | 0.99 | 1.06 | 1.47 |
| 5.15 | 1.52 | 0.79 | 2.14 | 0.01 | 1.15 | 0.43 | 0.93 | 1.77 | 0.86 | 0.93 |
| 5.25 | 2.73 | 0.90 | 1.81 | 0.05 | 1.14 | 0.60 | 0.92 | 2.56 | 0.85 | 1.47 |
| 5.35 | 4.46 | 0.93 | 1.26 | 0.21 | 1.21 | 0.81 | 0.90 | 3.21 | 0.95 | 2.31 |
| 5.45 | 4.85 | 0.93 | 0.80 | 0.53 | 1.19 | 1.07 | 0.84 | 3.26 | 0.99 | 3.11 |
| 5.55 | 5.14 | 0.93 | 0.61 | 0.97 | 1.17 | 1.39 | 0.88 | 2.82 | 1.10 | 3.05 |
| 5.65 | 4.13 | 0.93 | 0.70 | 1.48 | 1.08 | 1.71 | 0.86 | 2.06 | 1.03 | 2.18 |
| 5.75 | 2.60 | 0.91 | 0.93 | 1.98 | 1.06 | 1.85 | 0.85 | 1.25 | 1.03 | 1.31 |
| 5.85 | 1.54 | 0.95 | 0.99 | 2.15 | 1.04 | 1.62 | 0.92 | 0.54 | 1.07 | 0.56 |
| 5.95 | 0.70 | 0.90 | 1.09 | 2.10 | 1.00 | 1.36 | 0.97 | 0.26 | 0.96 | 0.24 |

At 1175 K:

| r (Å) | O–O | O–F | O–Fe | O–Pd | F–F | F–Fe | F–Pd | Fe–Fe | Fe–Pd | Pd–Pd |
| --- | --- | --- | --- | --- | --- | --- | --- | --- | --- | --- |
| 1.65 | 0 | 0 | 0.12 | 0 | 0 | 0.12 | 0 | 0 | 0 | 0 |
| 1.75 | 0 | 0 | 1.71 | 0.21 | 0 | 2.47 | 0 | 0 | 0 | 0 |
| 1.85 | 0 | 0 | 5.45 | 4.53 | 0 | 8.40 | 0.24 | 0 | 0 | 0 |
| 1.95 | 0 | 0 | 5.13 | 17.35 | 0 | 9.01 | 0.81 | 0 | 0 | 0 |
| 2.05 | 0 | 0 | 2.33 | 18.88 | 0 | 5.26 | 0.73 | 0 | 0 | 0 |
| 2.15 | 0 | 0 | 0.99 | 8.68 | 0.06 | 2.14 | 0.41 | 0 | 0 | 0 |
| 2.25 | 0 | 0.02 | 0.21 | 2.43 | 0.28 | 0.82 | 0.15 | 0 | 0 | 0.03 |
| 2.35 | 0 | 0.10 | 0.04 | 0.94 | 0.79 | 0.32 | 0.07 | 0 | 0 | 0.24 |
| 2.45 | 0 | 0.31 | 0.01 | 0.24 | 1.65 | 0.11 | 0.06 | 0 | 0 | 2.12 |
| 2.55 | 0 | 0.74 | 0.02 | 0.09 | 2.50 | 0.07 | 0.08 | 0 | 0 | 6.69 |
| 2.65 | 0 | 1.10 | 0 | 0.11 | 2.90 | 0.04 | 0.09 | 0 | 0.01 | 12.52 |
| 2.75 | 0 | 1.16 | 0 | 0.09 | 2.95 | 0.02 | 0.19 | 0 | 0.05 | 13.65 |
| 2.85 | 0 | 1.07 | 0 | 0.25 | 2.62 | 0.02 | 0.25 | 0 | 0.16 | 11.26 |
| 2.95 | 0 | 0.94 | 0 | 0.62 | 2.10 | 0.01 | 0.37 | 0 | 0.30 | 6.29 |
| 3.05 | 0 | 0.98 | 0 | 1.18 | 1.50 | 0.02 | 0.51 | 0 | 0.51 | 3.05 |
| 3.15 | 0 | 1.03 | 0 | 2.03 | 1.01 | 0.04 | 0.55 | 0.02 | 0.90 | 1.47 |
| 3.25 | 0 | 1.02 | 0 | 2.77 | 0.73 | 0.05 | 0.65 | 0.03 | 1.19 | 0.43 |
| 3.35 | 0 | 0.98 | 0 | 2.84 | 0.59 | 0.11 | 0.70 | 0.13 | 1.18 | 0.23 |
| 3.45 | 0 | 1.00 | 0 | 2.99 | 0.50 | 0.18 | 0.74 | 0.33 | 1.13 | 0.07 |
| 3.55 | 0 | 0.74 | 0 | 2.52 | 0.53 | 0.36 | 0.70 | 1.16 | 1.11 | 0.03 |
| 3.65 | 0.10 | 0.64 | 0 | 1.86 | 0.68 | 0.52 | 0.70 | 3.05 | 0.96 | 0 |
| 3.75 | 0.70 | 0.54 | 0.01 | 1.33 | 0.89 | 0.86 | 0.65 | 4.76 | 0.83 | 0 |
| 3.85 | 3.29 | 0.48 | 0.05 | 0.87 | 1.11 | 1.25 | 0.65 | 4.94 | 0.77 | 0.01 |
| 3.95 | 7.07 | 0.47 | 0.11 | 1.04 | 1.11 | 1.69 | 0.62 | 2.98 | 0.59 | 0 |
| 4.05 | 7.06 | 0.47 | 0.17 | 1.53 | 1.11 | 2.12 | 0.64 | 1.45 | 0.37 | 0.01 |
| 4.15 | 5.02 | 0.53 | 0.30 | 2.42 | 0.99 | 2.38 | 0.67 | 0.49 | 0.28 | 0.03 |
| 4.25 | 2.13 | 0.58 | 0.44 | 3.02 | 1.03 | 2.51 | 0.69 | 0.21 | 0.40 | 0.20 |
| 4.35 | 1.05 | 0.61 | 0.63 | 3.90 | 1.00 | 2.37 | 0.71 | 0.07 | 0.49 | 0.40 |
| 4.45 | 0.29 | 0.72 | 0.69 | 4.10 | 1.12 | 2.09 | 0.74 | 0.04 | 0.66 | 1.06 |
| 4.55 | 0.22 | 0.70 | 0.78 | 3.17 | 1.14 | 1.78 | 0.76 | 0.02 | 0.73 | 2.19 |
| 4.65 | 0.17 | 0.73 | 0.84 | 1.95 | 1.15 | 1.25 | 0.80 | 0.06 | 0.88 | 3.19 |
| 4.75 | 0.15 | 0.69 | 1.00 | 1.11 | 1.18 | 0.94 | 0.83 | 0.15 | 1.03 | 3.74 |
| 4.85 | 0.27 | 0.79 | 1.44 | 0.45 | 1.18 | 0.66 | 0.84 | 0.38 | 0.99 | 3.49 |
| 4.95 | 0.47 | 0.81 | 1.69 | 0.24 | 1.16 | 0.51 | 0.90 | 0.70 | 0.94 | 2.49 |
| 5.05 | 1.19 | 0.77 | 2.04 | 0.11 | 1.15 | 0.49 | 0.87 | 1.20 | 0.92 | 1.75 |
| 5.15 | 1.95 | 0.83 | 1.98 | 0.11 | 1.16 | 0.53 | 0.89 | 1.80 | 0.89 | 1.44 |
| 5.25 | 2.72 | 0.89 | 1.90 | 0.15 | 1.15 | 0.63 | 0.90 | 2.31 | 0.86 | 1.67 |
| 5.35 | 3.67 | 0.94 | 1.38 | 0.29 | 1.15 | 0.83 | 0.88 | 2.75 | 0.93 | 2.27 |
| 5.45 | 4.20 | 0.95 | 1.07 | 0.63 | 1.15 | 1.08 | 0.90 | 2.80 | 0.94 | 2.70 |
| 5.55 | 4.19 | 0.96 | 0.78 | 0.93 | 1.12 | 1.31 | 0.86 | 2.60 | 1.00 | 2.60 |
| 5.65 | 3.79 | 0.91 | 0.79 | 1.32 | 1.11 | 1.52 | 0.88 | 1.92 | 1.06 | 2.10 |
| 5.75 | 3.03 | 0.90 | 0.90 | 1.92 | 1.04 | 1.61 | 0.84 | 1.35 | 1.03 | 1.49 |
| 5.85 | 1.94 | 0.90 | 1.08 | 2.07 | 1.05 | 1.51 | 0.91 | 0.76 | 0.98 | 0.78 |
| 5.95 | 0.96 | 0.91 | 0.96 | 1.91 | 1.03 | 1.28 | 0.91 | 0.52 | 0.96 | 0.35 |

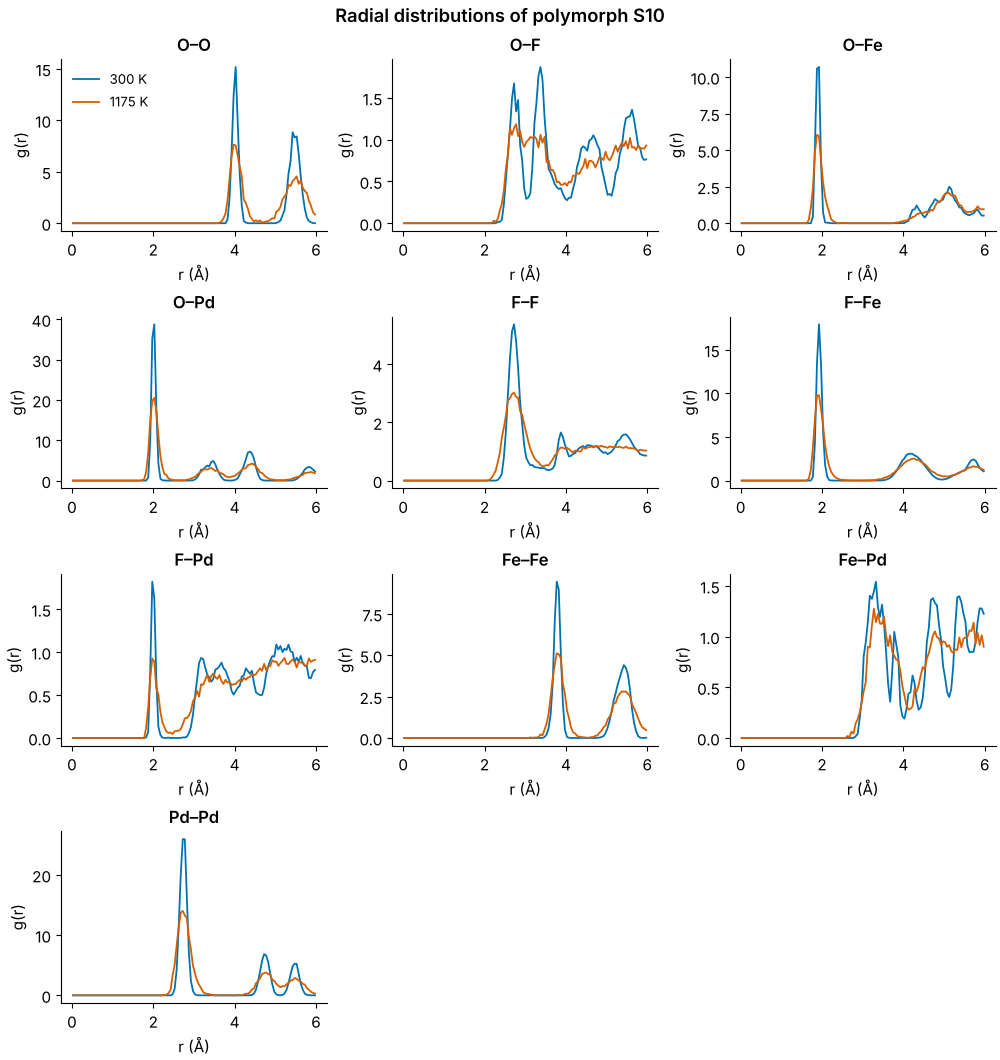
The radial distribution of each pair of elements in polymorph S10, at 300 and 1175 K.

The number of neighbours is the integral of 4πr²ρ g(r) out to the minimum after the first peak, on the finer steps. A peak under 0.8 doesn't count, and a pair is left out unless g(r), smoothed, then falls to under 1 and under 0.6 of the peak within the range gathered.

| T (K) | Pair | Peak (Å) | Height | Minimum (Å) | Of the second round the first | Of the first round the second |
| --- | --- | --- | --- | --- | --- | --- |
| 300 | O–O | 4.03 | 15.2 | 4.45 | 3.00 | 3.00 |
| 525 | O–O | 4.03 | 12.1 | 4.70 | 3.00 | 3.00 |
| 750 | O–O | 4.03 | 9.7 | 4.70 | 3.00 | 3.00 |
| 950 | O–O | 3.98 | 8.6 | 4.65 | 2.99 | 2.99 |
| 1175 | O–O | 3.98 | 7.6 | 4.75 | 3.00 | 3.00 |
| 300 | O–F | 2.73 | 1.7 | 3.10 | 2.10 | 0.30 |
| 525 | O–F | 2.68 | 1.5 | 3.05 | 2.09 | 0.30 |
| 950 | O–F | 2.73 | 1.2 | 3.90 | 5.98 | 0.85 |
| 1175 | O–F | 2.78 | 1.2 | 3.95 | 6.11 | 0.87 |
| 300 | O–Fe | 1.93 | 10.7 | 2.35 | 1.00 | 0.40 |
| 525 | O–Fe | 1.88 | 8.8 | 2.45 | 1.00 | 0.40 |
| 750 | O–Fe | 1.93 | 7.9 | 2.40 | 1.00 | 0.40 |
| 950 | O–Fe | 1.88 | 6.5 | 2.45 | 1.00 | 0.40 |
| 1175 | O–Fe | 1.88 | 6.1 | 2.75 | 1.00 | 0.40 |
| 300 | O–Pd | 2.02 | 38.8 | 2.45 | 3.00 | 1.50 |
| 525 | O–Pd | 2.02 | 28.3 | 2.55 | 3.00 | 1.50 |
| 750 | O–Pd | 1.98 | 25.4 | 2.65 | 3.00 | 1.50 |
| 950 | O–Pd | 2.02 | 23.8 | 2.70 | 3.00 | 1.50 |
| 1175 | O–Pd | 2.02 | 20.5 | 2.60 | 2.97 | 1.48 |
| 300 | F–F | 2.73 | 5.4 | 3.60 | 7.82 | 7.82 |
| 525 | F–F | 2.73 | 4.4 | 3.40 | 7.13 | 7.13 |
| 750 | F–F | 2.68 | 3.8 | 3.45 | 7.28 | 7.28 |
| 950 | F–F | 2.78 | 3.4 | 3.50 | 7.39 | 7.39 |
| 1175 | F–F | 2.73 | 3.0 | 3.50 | 7.46 | 7.46 |
| 300 | F–Fe | 1.93 | 17.9 | 2.45 | 1.86 | 5.20 |
| 525 | F–Fe | 1.93 | 14.7 | 2.60 | 1.86 | 5.20 |
| 750 | F–Fe | 1.93 | 12.6 | 2.65 | 1.86 | 5.20 |
| 950 | F–Fe | 1.93 | 11.1 | 2.85 | 1.86 | 5.20 |
| 1175 | F–Fe | 1.93 | 9.8 | 2.95 | 1.86 | 5.20 |
| 300 | F–Pd | 1.98 | 1.8 | 2.55 | 0.14 | 0.50 |
| 525 | F–Pd | 1.98 | 1.3 | 2.55 | 0.14 | 0.50 |
| 750 | F–Pd | 1.98 | 1.2 | 2.50 | 0.14 | 0.50 |
| 950 | F–Pd | 1.98 | 1.0 | 2.50 | 0.14 | 0.50 |
| 300 | Fe–Fe | 3.78 | 9.4 | 4.25 | 4.80 | 4.80 |
| 525 | Fe–Fe | 3.83 | 8.2 | 4.35 | 4.80 | 4.80 |
| 750 | Fe–Fe | 3.83 | 6.7 | 4.45 | 4.80 | 4.80 |
| 950 | Fe–Fe | 3.83 | 5.8 | 4.55 | 4.80 | 4.80 |
| 1175 | Fe–Fe | 3.78 | 5.1 | 4.55 | 4.80 | 4.80 |
| 300 | Fe–Pd | 3.33 | 1.5 | 4.05 | 1.63 | 2.04 |
| 525 | Fe–Pd | 3.23 | 1.7 | 4.10 | 1.64 | 2.05 |
| 750 | Fe–Pd | 3.33 | 1.5 | 4.10 | 1.64 | 2.05 |
| 950 | Fe–Pd | 3.33 | 1.6 | 4.15 | 1.65 | 2.07 |
| 1175 | Fe–Pd | 3.28 | 1.3 | 4.15 | 1.68 | 2.10 |
| 300 | Pd–Pd | 2.73 | 25.9 | 3.25 | 6.00 | 6.00 |
| 525 | Pd–Pd | 2.73 | 21.0 | 3.35 | 6.00 | 6.00 |
| 750 | Pd–Pd | 2.73 | 18.4 | 3.60 | 6.00 | 6.00 |
| 950 | Pd–Pd | 2.73 | 16.0 | 3.60 | 6.00 | 6.00 |
| 1175 | Pd–Pd | 2.73 | 14.0 | 3.75 | 6.00 | 6.00 |

### Vibrational spectra

Each element's spectrum is the power of the Fourier transform of its velocities, in overlapping windows of 4 ps, with the frequencies corrected for the time step. For comparison the 675 harmonic modes of the same box were found at 0 K by finite displacements, up to 19.9 THz, and none is imaginary beyond 0.3i THz. The difference between the two is from expansion and anharmonic motion.

The spectrum of O in 1/THz, smoothed by a Gaussian of σ = 0.30 THz, up to 22.8 THz and without the empty rows:

| THz | Harmonic | 300 K | 525 K | 750 K | 950 K | 1175 K |
| --- | --- | --- | --- | --- | --- | --- |
| 0.25 | 0.002 | 0.000 | 0.000 | 0.000 | 0.000 | 0.000 |
| 0.75 | 0.001 | 0.002 | 0.002 | 0.002 | 0.002 | 0.003 |
| 1.25 | 0.010 | 0.010 | 0.009 | 0.010 | 0.012 | 0.013 |
| 1.75 | 0.022 | 0.021 | 0.016 | 0.020 | 0.021 | 0.022 |
| 2.25 | 0.018 | 0.020 | 0.015 | 0.018 | 0.017 | 0.023 |
| 2.75 | 0.014 | 0.017 | 0.015 | 0.017 | 0.017 | 0.021 |
| 3.25 | 0.016 | 0.017 | 0.018 | 0.021 | 0.024 | 0.021 |
| 3.75 | 0.022 | 0.018 | 0.019 | 0.019 | 0.020 | 0.019 |
| 4.25 | 0.013 | 0.012 | 0.013 | 0.014 | 0.015 | 0.016 |
| 4.75 | 0.010 | 0.011 | 0.012 | 0.015 | 0.013 | 0.014 |
| 5.25 | 0.009 | 0.010 | 0.010 | 0.012 | 0.013 | 0.016 |
| 5.75 | 0.009 | 0.010 | 0.010 | 0.013 | 0.014 | 0.017 |
| 6.25 | 0.011 | 0.012 | 0.011 | 0.013 | 0.015 | 0.017 |
| 6.75 | 0.011 | 0.011 | 0.010 | 0.012 | 0.014 | 0.017 |
| 7.25 | 0.010 | 0.010 | 0.010 | 0.012 | 0.014 | 0.017 |
| 7.75 | 0.010 | 0.012 | 0.011 | 0.012 | 0.013 | 0.017 |
| 8.25 | 0.011 | 0.010 | 0.009 | 0.011 | 0.013 | 0.017 |
| 8.75 | 0.005 | 0.007 | 0.009 | 0.011 | 0.013 | 0.018 |
| 9.25 | 0.006 | 0.006 | 0.009 | 0.012 | 0.015 | 0.022 |
| 9.75 | 0.004 | 0.007 | 0.010 | 0.014 | 0.017 | 0.028 |
| 10.25 | 0.003 | 0.007 | 0.012 | 0.018 | 0.020 | 0.037 |
| 10.75 | 0.005 | 0.008 | 0.015 | 0.025 | 0.028 | 0.050 |
| 11.25 | 0.003 | 0.009 | 0.025 | 0.038 | 0.046 | 0.064 |
| 11.75 | 0.002 | 0.014 | 0.049 | 0.067 | 0.088 | 0.090 |
| 12.25 | 0.006 | 0.041 | 0.126 | 0.126 | 0.138 | 0.122 |
| 12.75 | 0.060 | 0.166 | 0.204 | 0.163 | 0.155 | 0.130 |
| 13.25 | 0.289 | 0.239 | 0.159 | 0.126 | 0.135 | 0.127 |
| 13.75 | 0.213 | 0.106 | 0.109 | 0.128 | 0.139 | 0.130 |
| 14.25 | 0.047 | 0.087 | 0.157 | 0.163 | 0.149 | 0.121 |
| 14.75 | 0.097 | 0.181 | 0.191 | 0.140 | 0.114 | 0.095 |
| 15.25 | 0.257 | 0.210 | 0.111 | 0.079 | 0.072 | 0.068 |
| 15.75 | 0.190 | 0.088 | 0.046 | 0.049 | 0.051 | 0.052 |
| 16.25 | 0.031 | 0.032 | 0.027 | 0.037 | 0.042 | 0.049 |
| 16.75 | 0.001 | 0.018 | 0.026 | 0.036 | 0.045 | 0.052 |
| 17.25 | 0.000 | 0.017 | 0.032 | 0.047 | 0.055 | 0.057 |
| 17.75 | 0.003 | 0.025 | 0.053 | 0.065 | 0.071 | 0.067 |
| 18.25 | 0.007 | 0.058 | 0.089 | 0.089 | 0.078 | 0.064 |
| 18.75 | 0.044 | 0.130 | 0.106 | 0.090 | 0.064 | 0.054 |
| 19.25 | 0.220 | 0.161 | 0.077 | 0.068 | 0.045 | 0.040 |
| 19.75 | 0.256 | 0.083 | 0.045 | 0.042 | 0.031 | 0.030 |
| 20.25 | 0.050 | 0.029 | 0.025 | 0.027 | 0.024 | 0.023 |
| 20.75 | 0.001 | 0.015 | 0.016 | 0.018 | 0.018 | 0.019 |
| 21.25 | 0.000 | 0.010 | 0.012 | 0.014 | 0.014 | 0.016 |
| 21.75 | 0.000 | 0.007 | 0.010 | 0.011 | 0.012 | 0.014 |
| 22.25 | 0.000 | 0.005 | 0.008 | 0.009 | 0.010 | 0.011 |
| 22.75 | 0.000 | 0.004 | 0.006 | 0.008 | 0.008 | 0.009 |

The spectrum of F in 1/THz, smoothed by a Gaussian of σ = 0.30 THz, up to 22.8 THz and without the empty rows:

| THz | Harmonic | 300 K | 525 K | 750 K | 950 K | 1175 K |
| --- | --- | --- | --- | --- | --- | --- |
| 0.25 | 0.003 | 0.001 | 0.002 | 0.002 | 0.002 | 0.002 |
| 0.75 | 0.007 | 0.007 | 0.012 | 0.010 | 0.010 | 0.009 |
| 1.25 | 0.016 | 0.021 | 0.024 | 0.026 | 0.027 | 0.029 |
| 1.75 | 0.031 | 0.041 | 0.038 | 0.046 | 0.047 | 0.051 |
| 2.25 | 0.058 | 0.072 | 0.068 | 0.068 | 0.066 | 0.071 |
| 2.75 | 0.079 | 0.088 | 0.090 | 0.085 | 0.083 | 0.085 |
| 3.25 | 0.078 | 0.081 | 0.080 | 0.081 | 0.083 | 0.087 |
| 3.75 | 0.085 | 0.086 | 0.085 | 0.086 | 0.092 | 0.093 |
| 4.25 | 0.102 | 0.093 | 0.091 | 0.096 | 0.094 | 0.096 |
| 4.75 | 0.095 | 0.099 | 0.102 | 0.100 | 0.097 | 0.099 |
| 5.25 | 0.101 | 0.105 | 0.112 | 0.106 | 0.101 | 0.102 |
| 5.75 | 0.120 | 0.111 | 0.114 | 0.107 | 0.107 | 0.106 |
| 6.25 | 0.108 | 0.110 | 0.109 | 0.104 | 0.107 | 0.103 |
| 6.75 | 0.106 | 0.107 | 0.107 | 0.103 | 0.102 | 0.099 |
| 7.25 | 0.104 | 0.098 | 0.097 | 0.094 | 0.093 | 0.092 |
| 7.75 | 0.066 | 0.080 | 0.075 | 0.075 | 0.079 | 0.078 |
| 8.25 | 0.065 | 0.065 | 0.058 | 0.059 | 0.061 | 0.063 |
| 8.75 | 0.043 | 0.042 | 0.042 | 0.044 | 0.046 | 0.049 |
| 9.25 | 0.026 | 0.032 | 0.034 | 0.035 | 0.037 | 0.040 |
| 9.75 | 0.028 | 0.030 | 0.030 | 0.030 | 0.031 | 0.034 |
| 10.25 | 0.024 | 0.029 | 0.025 | 0.026 | 0.027 | 0.031 |
| 10.75 | 0.033 | 0.023 | 0.021 | 0.025 | 0.026 | 0.030 |
| 11.25 | 0.017 | 0.019 | 0.021 | 0.026 | 0.027 | 0.029 |
| 11.75 | 0.012 | 0.022 | 0.023 | 0.028 | 0.030 | 0.032 |
| 12.25 | 0.014 | 0.023 | 0.027 | 0.031 | 0.036 | 0.035 |
| 12.75 | 0.031 | 0.027 | 0.032 | 0.037 | 0.039 | 0.037 |
| 13.25 | 0.031 | 0.038 | 0.040 | 0.043 | 0.041 | 0.040 |
| 13.75 | 0.052 | 0.050 | 0.048 | 0.049 | 0.044 | 0.041 |
| 14.25 | 0.065 | 0.057 | 0.049 | 0.049 | 0.045 | 0.039 |
| 14.75 | 0.071 | 0.053 | 0.049 | 0.047 | 0.043 | 0.037 |
| 15.25 | 0.058 | 0.056 | 0.052 | 0.045 | 0.040 | 0.034 |
| 15.75 | 0.094 | 0.052 | 0.042 | 0.036 | 0.033 | 0.029 |
| 16.25 | 0.040 | 0.026 | 0.027 | 0.027 | 0.027 | 0.026 |
| 16.75 | 0.002 | 0.014 | 0.021 | 0.023 | 0.024 | 0.024 |
| 17.25 | 0.001 | 0.015 | 0.022 | 0.022 | 0.023 | 0.023 |
| 17.75 | 0.015 | 0.023 | 0.025 | 0.023 | 0.023 | 0.021 |
| 18.25 | 0.037 | 0.028 | 0.025 | 0.022 | 0.020 | 0.018 |
| 18.75 | 0.043 | 0.026 | 0.021 | 0.018 | 0.017 | 0.015 |
| 19.25 | 0.029 | 0.017 | 0.015 | 0.014 | 0.013 | 0.012 |
| 19.75 | 0.008 | 0.009 | 0.010 | 0.010 | 0.010 | 0.009 |
| 20.25 | 0.001 | 0.005 | 0.007 | 0.007 | 0.007 | 0.007 |
| 20.75 | 0.000 | 0.003 | 0.005 | 0.005 | 0.006 | 0.006 |
| 21.25 | 0.000 | 0.002 | 0.004 | 0.004 | 0.005 | 0.005 |
| 21.75 | 0.000 | 0.002 | 0.003 | 0.004 | 0.004 | 0.004 |
| 22.25 | 0.000 | 0.001 | 0.002 | 0.003 | 0.003 | 0.004 |
| 22.75 | 0.000 | 0.001 | 0.002 | 0.002 | 0.003 | 0.003 |

The spectrum of Fe in 1/THz, smoothed by a Gaussian of σ = 0.30 THz, up to 22.8 THz and without the empty rows:

| THz | Harmonic | 300 K | 525 K | 750 K | 950 K | 1175 K |
| --- | --- | --- | --- | --- | --- | --- |
| 0.25 | 0.006 | 0.000 | 0.001 | 0.001 | 0.001 | 0.001 |
| 0.75 | 0.003 | 0.004 | 0.005 | 0.005 | 0.006 | 0.008 |
| 1.25 | 0.019 | 0.020 | 0.020 | 0.025 | 0.025 | 0.034 |
| 1.75 | 0.056 | 0.054 | 0.046 | 0.061 | 0.056 | 0.068 |
| 2.25 | 0.086 | 0.083 | 0.072 | 0.077 | 0.070 | 0.080 |
| 2.75 | 0.079 | 0.078 | 0.076 | 0.075 | 0.072 | 0.082 |
| 3.25 | 0.060 | 0.059 | 0.061 | 0.064 | 0.071 | 0.079 |
| 3.75 | 0.058 | 0.059 | 0.066 | 0.067 | 0.077 | 0.082 |
| 4.25 | 0.070 | 0.069 | 0.071 | 0.073 | 0.078 | 0.083 |
| 4.75 | 0.068 | 0.072 | 0.076 | 0.076 | 0.079 | 0.083 |
| 5.25 | 0.073 | 0.077 | 0.085 | 0.084 | 0.085 | 0.088 |
| 5.75 | 0.091 | 0.090 | 0.095 | 0.091 | 0.097 | 0.096 |
| 6.25 | 0.097 | 0.099 | 0.101 | 0.096 | 0.103 | 0.102 |
| 6.75 | 0.084 | 0.092 | 0.100 | 0.099 | 0.101 | 0.101 |
| 7.25 | 0.070 | 0.082 | 0.096 | 0.096 | 0.098 | 0.096 |
| 7.75 | 0.057 | 0.084 | 0.087 | 0.087 | 0.090 | 0.086 |
| 8.25 | 0.082 | 0.082 | 0.077 | 0.081 | 0.082 | 0.082 |
| 8.75 | 0.059 | 0.072 | 0.077 | 0.081 | 0.082 | 0.083 |
| 9.25 | 0.072 | 0.080 | 0.088 | 0.086 | 0.088 | 0.084 |
| 9.75 | 0.077 | 0.087 | 0.103 | 0.097 | 0.091 | 0.079 |
| 10.25 | 0.081 | 0.117 | 0.108 | 0.099 | 0.087 | 0.071 |
| 10.75 | 0.143 | 0.121 | 0.099 | 0.089 | 0.077 | 0.062 |
| 11.25 | 0.130 | 0.097 | 0.078 | 0.069 | 0.061 | 0.049 |
| 11.75 | 0.107 | 0.071 | 0.048 | 0.046 | 0.046 | 0.039 |
| 12.25 | 0.042 | 0.030 | 0.029 | 0.032 | 0.034 | 0.033 |
| 12.75 | 0.005 | 0.018 | 0.023 | 0.026 | 0.028 | 0.028 |
| 13.25 | 0.013 | 0.019 | 0.022 | 0.024 | 0.024 | 0.024 |
| 13.75 | 0.022 | 0.021 | 0.022 | 0.022 | 0.022 | 0.022 |
| 14.25 | 0.025 | 0.021 | 0.021 | 0.020 | 0.021 | 0.020 |
| 14.75 | 0.024 | 0.020 | 0.021 | 0.020 | 0.019 | 0.019 |
| 15.25 | 0.022 | 0.023 | 0.022 | 0.020 | 0.018 | 0.017 |
| 15.75 | 0.040 | 0.022 | 0.018 | 0.016 | 0.015 | 0.015 |
| 16.25 | 0.016 | 0.011 | 0.012 | 0.012 | 0.012 | 0.013 |
| 16.75 | 0.001 | 0.006 | 0.009 | 0.011 | 0.011 | 0.012 |
| 17.25 | 0.000 | 0.007 | 0.009 | 0.010 | 0.010 | 0.011 |
| 17.75 | 0.007 | 0.009 | 0.010 | 0.010 | 0.010 | 0.010 |
| 18.25 | 0.014 | 0.011 | 0.010 | 0.010 | 0.009 | 0.008 |
| 18.75 | 0.014 | 0.010 | 0.009 | 0.008 | 0.007 | 0.007 |
| 19.25 | 0.012 | 0.008 | 0.007 | 0.006 | 0.006 | 0.006 |
| 19.75 | 0.006 | 0.004 | 0.004 | 0.005 | 0.004 | 0.005 |
| 20.25 | 0.001 | 0.002 | 0.003 | 0.003 | 0.004 | 0.004 |
| 20.75 | 0.000 | 0.002 | 0.002 | 0.003 | 0.003 | 0.003 |
| 21.25 | 0.000 | 0.001 | 0.002 | 0.002 | 0.002 | 0.003 |
| 21.75 | 0.000 | 0.001 | 0.001 | 0.002 | 0.002 | 0.002 |
| 22.25 | 0.000 | 0.001 | 0.001 | 0.002 | 0.002 | 0.002 |
| 22.75 | 0.000 | 0.001 | 0.001 | 0.001 | 0.002 | 0.002 |

The spectrum of Pd in 1/THz, smoothed by a Gaussian of σ = 0.30 THz, up to 22.8 THz and without the empty rows:

| THz | Harmonic | 300 K | 525 K | 750 K | 950 K | 1175 K |
| --- | --- | --- | --- | --- | --- | --- |
| 0.25 | 0.011 | 0.001 | 0.001 | 0.001 | 0.002 | 0.005 |
| 0.75 | 0.006 | 0.010 | 0.012 | 0.012 | 0.015 | 0.028 |
| 1.25 | 0.056 | 0.060 | 0.058 | 0.070 | 0.076 | 0.101 |
| 1.75 | 0.119 | 0.120 | 0.106 | 0.131 | 0.134 | 0.152 |
| 2.25 | 0.097 | 0.120 | 0.108 | 0.129 | 0.137 | 0.174 |
| 2.75 | 0.122 | 0.169 | 0.181 | 0.202 | 0.224 | 0.235 |
| 3.25 | 0.239 | 0.263 | 0.277 | 0.273 | 0.262 | 0.221 |
| 3.75 | 0.261 | 0.224 | 0.226 | 0.194 | 0.184 | 0.167 |
| 4.25 | 0.150 | 0.145 | 0.150 | 0.150 | 0.147 | 0.138 |
| 4.75 | 0.113 | 0.122 | 0.132 | 0.135 | 0.126 | 0.110 |
| 5.25 | 0.106 | 0.107 | 0.114 | 0.107 | 0.108 | 0.110 |
| 5.75 | 0.100 | 0.106 | 0.107 | 0.116 | 0.123 | 0.116 |
| 6.25 | 0.117 | 0.123 | 0.117 | 0.114 | 0.118 | 0.110 |
| 6.75 | 0.131 | 0.116 | 0.104 | 0.093 | 0.088 | 0.083 |
| 7.25 | 0.106 | 0.087 | 0.074 | 0.063 | 0.057 | 0.054 |
| 7.75 | 0.068 | 0.054 | 0.047 | 0.040 | 0.034 | 0.033 |
| 8.25 | 0.040 | 0.029 | 0.025 | 0.022 | 0.020 | 0.019 |
| 8.75 | 0.012 | 0.012 | 0.013 | 0.012 | 0.013 | 0.013 |
| 9.25 | 0.005 | 0.007 | 0.009 | 0.008 | 0.010 | 0.010 |
| 9.75 | 0.004 | 0.005 | 0.006 | 0.006 | 0.007 | 0.008 |
| 10.25 | 0.002 | 0.004 | 0.004 | 0.005 | 0.005 | 0.007 |
| 10.75 | 0.003 | 0.003 | 0.004 | 0.005 | 0.005 | 0.006 |
| 11.25 | 0.001 | 0.002 | 0.003 | 0.005 | 0.005 | 0.007 |
| 11.75 | 0.000 | 0.002 | 0.005 | 0.006 | 0.007 | 0.008 |
| 12.25 | 0.000 | 0.003 | 0.010 | 0.010 | 0.011 | 0.010 |
| 12.75 | 0.003 | 0.010 | 0.016 | 0.013 | 0.012 | 0.011 |
| 13.25 | 0.018 | 0.017 | 0.015 | 0.012 | 0.011 | 0.010 |
| 13.75 | 0.017 | 0.013 | 0.013 | 0.013 | 0.011 | 0.010 |
| 14.25 | 0.010 | 0.015 | 0.016 | 0.014 | 0.012 | 0.009 |
| 14.75 | 0.020 | 0.016 | 0.017 | 0.011 | 0.009 | 0.007 |
| 15.25 | 0.021 | 0.015 | 0.009 | 0.007 | 0.005 | 0.005 |
| 15.75 | 0.016 | 0.006 | 0.004 | 0.004 | 0.004 | 0.003 |
| 16.25 | 0.003 | 0.002 | 0.002 | 0.002 | 0.002 | 0.003 |
| 16.75 | 0.000 | 0.001 | 0.002 | 0.002 | 0.002 | 0.002 |
| 17.25 | 0.000 | 0.001 | 0.001 | 0.001 | 0.002 | 0.002 |
| 17.75 | 0.000 | 0.001 | 0.001 | 0.001 | 0.002 | 0.002 |
| 18.25 | 0.000 | 0.001 | 0.002 | 0.002 | 0.002 | 0.002 |
| 18.75 | 0.001 | 0.002 | 0.002 | 0.002 | 0.001 | 0.001 |
| 19.25 | 0.003 | 0.003 | 0.002 | 0.001 | 0.001 | 0.001 |
| 19.75 | 0.004 | 0.002 | 0.001 | 0.001 | 0.001 | 0.001 |
| 20.25 | 0.001 | 0.001 | 0.001 | 0.001 | 0.001 | 0.001 |
| 20.75 | 0.000 | 0.000 | 0.000 | 0.000 | 0.000 | 0.001 |

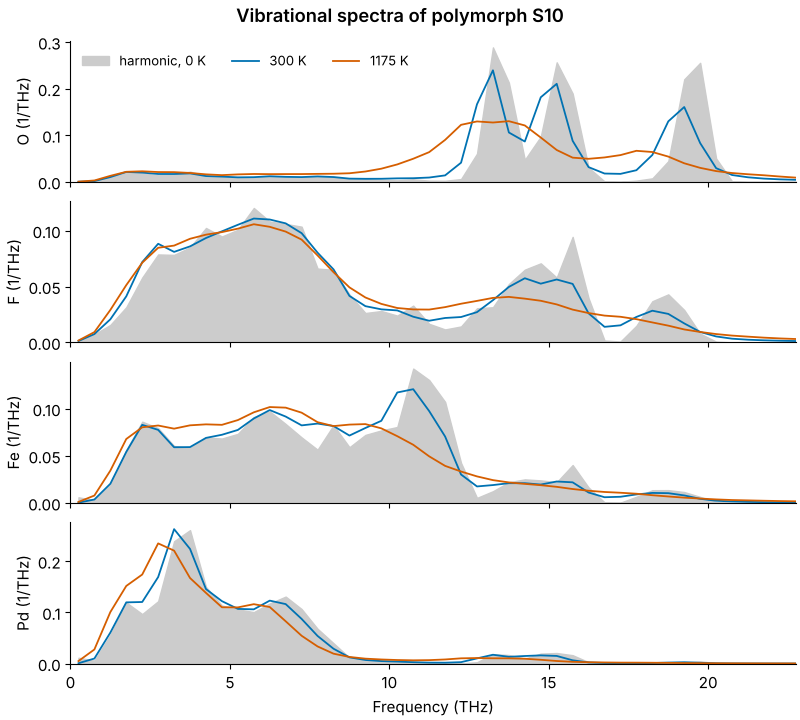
Each element's vibrational spectrum in polymorph S10, from its velocities at 300 and 1175 K, over the harmonic spectrum of the same box at 0 K (grey). Each curve has an area of 1.

Each element's mean frequency is the first moment of its spectrum before smoothing, from 0.2 THz to a quarter above the highest harmonic mode. Broad tails count in it, so it can rise while the peaks fall. The table has it in THz, with the error from the scatter between parts of the run, and its change from the harmonic one.

| Element | Harmonic | 300 K | 525 K | 750 K | 950 K | 1175 K |
| --- | --- | --- | --- | --- | --- | --- |
| O | 14.80 | 14.48 ± 0.08 (−2.2%) | 14.12 ± 0.10 (−4.6%) | 13.95 ± 0.09 (−5.7%) | 13.67 ± 0.04 (−7.6%) | 13.38 ± 0.04 (−9.6%) |
| F | 8.66 | 8.38 ± 0.11 (−3.2%) | 8.37 ± 0.07 (−3.4%) | 8.38 ± 0.02 (−3.2%) | 8.34 ± 0.09 (−3.7%) | 8.19 ± 0.03 (−5.4%) |
| Fe | 8.16 | 8.06 ± 0.07 (−1.2%) | 8.02 ± 0.03 (−1.8%) | 7.92 ± 0.02 (−3.0%) | 7.84 ± 0.10 (−3.9%) | 7.59 ± 0.06 (−6.9%) |
| Pd | 5.08 | 4.93 ± 0.07 (−2.8%) | 4.94 ± 0.02 (−2.6%) | 4.75 ± 0.05 (−6.3%) | 4.67 ± 0.05 (−8.1%) | 4.52 ± 0.06 (−11.0%) |

In the heating the potential warned, for 69% of the configurations, that its answers are less reliable.

In the runs beside the melt the potential warned, for 36% of the configurations, that its answers are less reliable.

In the runs at fixed temperatures the potential warned, for 86% of the configurations, that its answers are less reliable.

